# Simulated properties of GeRh8Au3, polymorph F2-1

GeRh8Au3 is treated as an alloy, with no charges. A structure search gave the polymorphs and their orderings their names. “The learned potential” is the interatomic potential of that search. PET-MAD and PET-OMat are open learned potentials, and are named wherever they're used. These logs supplement a report on the compound, whose other calculations supply the inputs that aren't derived here.

## Molecular dynamics of GeRh8Au3, polymorph F2-1

Classical molecular dynamics in a learned interatomic potential, by velocity Verlet with stochastic rescaling of the velocities and of the cell, which sample the constant-temperature, constant-pressure ensemble. It asks whether the structure survives heat, where it melts, and how its atoms move. The nuclei are classical, which overstates the heat capacity and the expansion of light or stiffly bound atoms near room temperature, and understates their motion. The potential has no explicit electrons. The runs last tens of picoseconds in small boxes, so surviving them shows that nothing happens quickly, and says nothing of slow decomposition.

### The box

Relaxed again in the learned potential, the cell has 48 atoms, with a = 3.849, b = 3.849 and c = 47.164 Å, α = 92.3°, β = 87.7° and γ = 90.0°. Its volume is 14.533 Å³ per atom, the same as in r²SCAN+rVV10. This is the smallest cell with its shortest edges, and all directions below refer to it.

| Atom | Element | x | y | z |
| --- | --- | --- | --- | --- |
| 1 | Ge | 0.9038 | 0.0962 | 0.1924 |
| 2 | Ge | 0.8665 | 0.1335 | 0.2670 |
| 3 | Ge | 0.2878 | 0.7122 | 0.4244 |
| 4 | Ge | 0.3263 | 0.6737 | 0.3475 |
| 5 | Rh | 0.3466 | 0.1534 | 0.3068 |
| 6 | Rh | 0.4070 | 0.5930 | 0.1860 |
| 7 | Rh | 0.5685 | 0.9315 | 0.8630 |
| 8 | Rh | 0.3857 | 0.1143 | 0.2285 |
| 9 | Rh | 0.8272 | 0.1728 | 0.3456 |
| 10 | Rh | 0.6080 | 0.8920 | 0.7841 |
| 11 | Rh | 0.1678 | 0.8322 | 0.6644 |
| 12 | Rh | 0.7277 | 0.7723 | 0.5446 |
| 13 | Rh | 0.1279 | 0.8721 | 0.7441 |
| 14 | Rh | 0.6877 | 0.8123 | 0.6245 |
| 15 | Rh | 0.2476 | 0.7524 | 0.5048 |
| 16 | Rh | 0.8073 | 0.6927 | 0.3854 |
| 17 | Rh | 0.6479 | 0.8521 | 0.7043 |
| 18 | Rh | 0.2077 | 0.7923 | 0.5847 |
| 19 | Rh | 0.7675 | 0.7325 | 0.4650 |
| 20 | Rh | 0.0879 | 0.9121 | 0.8241 |
| 21 | Rh | 0.8466 | 0.6534 | 0.3068 |
| 22 | Rh | 0.3660 | 0.6340 | 0.2680 |
| 23 | Rh | 0.0685 | 0.4315 | 0.8630 |
| 24 | Rh | 0.8857 | 0.6143 | 0.2285 |
| 25 | Rh | 0.1080 | 0.3920 | 0.7841 |
| 26 | Rh | 0.6678 | 0.3322 | 0.6644 |
| 27 | Rh | 0.2277 | 0.2723 | 0.5446 |
| 28 | Rh | 0.7872 | 0.2128 | 0.4256 |
| 29 | Rh | 0.6279 | 0.3721 | 0.7441 |
| 30 | Rh | 0.1877 | 0.3123 | 0.6245 |
| 31 | Rh | 0.7475 | 0.2525 | 0.5050 |
| 32 | Rh | 0.3073 | 0.1927 | 0.3854 |
| 33 | Rh | 0.1479 | 0.3521 | 0.7043 |
| 34 | Rh | 0.7077 | 0.2923 | 0.5845 |
| 35 | Rh | 0.2675 | 0.2325 | 0.4650 |
| 36 | Rh | 0.5879 | 0.4121 | 0.8242 |
| 37 | Au | 0.4759 | 0.0241 | 0.0482 |
| 38 | Au | 0.0464 | 0.9536 | 0.9072 |
| 39 | Au | 0.9995 | 0.0005 | 0.0009 |
| 40 | Au | 0.9529 | 0.0471 | 0.0942 |
| 41 | Au | 0.5229 | 0.9771 | 0.9542 |
| 42 | Au | 0.4289 | 0.0711 | 0.1422 |
| 43 | Au | 0.9759 | 0.5241 | 0.0482 |
| 44 | Au | 0.5464 | 0.4536 | 0.9073 |
| 45 | Au | 0.9289 | 0.5711 | 0.1422 |
| 46 | Au | 0.4993 | 0.5007 | 0.0014 |
| 47 | Au | 0.4518 | 0.5482 | 0.0964 |
| 48 | Au | 0.0229 | 0.4771 | 0.9542 |

It was repeated 3×3×1 times, which gives 432 atoms and a box 11.5 Å wide at its narrowest. The time step was 3 fs, set by the lightest atom.

### Heating until it flows

Three independent runs began at 100 K and were heated at 20 K/ps at zero pressure, with the cell free to change size and shape. The first run's table has every element. Each row is a mean over 2 ps. An element's order is the projection of its 20 strongest Bragg amplitudes on those of the crystal at rest, Re Σ F(hkl) F₀(hkl)* / Σ |F₀(hkl)|². Vibration lowers it gently, and melting takes it to 0. Its move is the mean squared shift, in Å², of its atoms' mean positions since two rows before. The order counts as lost from where its mean over the atoms stays under 0.25, which sliding layers or turning groups can bring about too. The box flows from where every element's move stays over 1.5 Å².

| T (K) | Enthalpy (meV/atom) | V (Å³/atom) | Ge order | Rh order | Au order | Mean order | Ge move | Rh move | Au move |
| --- | --- | --- | --- | --- | --- | --- | --- | --- | --- |
| 120 | 0.0 | 14.605 | 0.99 | 0.97 | 0.97 | 0.97 | 0.00 | 0.00 | 0.00 |
| 160 | 10.1 | 14.620 | 0.99 | 0.97 | 0.97 | 0.97 | 0.00 | 0.00 | 0.00 |
| 199 | 19.3 | 14.640 | 0.98 | 0.97 | 0.97 | 0.97 | 0.00 | 0.00 | 0.00 |
| 239 | 29.4 | 14.641 | 0.98 | 0.97 | 0.96 | 0.97 | 0.01 | 0.01 | 0.01 |
| 279 | 38.4 | 14.667 | 0.98 | 0.96 | 0.95 | 0.96 | 0.01 | 0.01 | 0.01 |
| 319 | 51.2 | 14.700 | 0.98 | 0.96 | 0.94 | 0.95 | 0.01 | 0.01 | 0.01 |
| 358 | 61.4 | 14.722 | 0.98 | 0.95 | 0.95 | 0.95 | 0.00 | 0.00 | 0.01 |
| 398 | 71.2 | 14.740 | 0.97 | 0.94 | 0.93 | 0.94 | 0.00 | 0.01 | 0.01 |
| 438 | 81.9 | 14.776 | 0.96 | 0.93 | 0.88 | 0.92 | 0.01 | 0.01 | 0.05 |
| 478 | 88.8 | 14.799 | 0.94 | 0.90 | 0.75 | 0.86 | 0.02 | 0.01 | 0.15 |
| 518 | 104.4 | 14.842 | 0.88 | 0.80 | 0.59 | 0.76 | 0.11 | 0.08 | 0.28 |
| 557 | 110.3 | 14.855 | 0.89 | 0.81 | 0.60 | 0.77 | 0.04 | 0.03 | 0.09 |
| 597 | 124.6 | 14.874 | 0.92 | 0.87 | 0.60 | 0.81 | 0.11 | 0.06 | 0.26 |
| 637 | 131.1 | 14.890 | 0.92 | 0.86 | 0.60 | 0.80 | 0.06 | 0.03 | 0.18 |
| 677 | 149.9 | 14.953 | 0.86 | 0.77 | 0.55 | 0.72 | 0.10 | 0.06 | 0.10 |
| 716 | 159.7 | 14.942 | 0.75 | 0.65 | 0.47 | 0.61 | 0.29 | 0.16 | 0.30 |
| 756 | 166.4 | 14.966 | 0.63 | 0.55 | 0.40 | 0.52 | 0.21 | 0.10 | 0.23 |
| 796 | 180.9 | 14.988 | 0.66 | 0.61 | 0.43 | 0.57 | 0.01 | 0.01 | 0.26 |
| 836 | 188.9 | 15.016 | 0.60 | 0.58 | 0.39 | 0.53 | 0.01 | 0.01 | 0.34 |
| 876 | 206.5 | 15.061 | 0.62 | 0.61 | 0.43 | 0.56 | 0.02 | 0.01 | 0.36 |
| 915 | 218.9 | 15.041 | 0.56 | 0.55 | 0.37 | 0.51 | 0.02 | 0.01 | 0.06 |
| 955 | 221.2 | 15.077 | 0.88 | 0.81 | 0.58 | 0.76 | 0.28 | 0.12 | 0.24 |
| 995 | 234.7 | 15.117 | 0.88 | 0.81 | 0.55 | 0.75 | 0.22 | 0.18 | 0.33 |
| 1035 | 243.5 | 15.149 | 0.76 | 0.72 | 0.51 | 0.67 | 0.03 | 0.02 | 0.37 |
| 1074 | 258.0 | 15.138 | 0.75 | 0.70 | 0.48 | 0.65 | 0.08 | 0.05 | 0.11 |
| 1114 | 269.7 | 15.208 | 0.67 | 0.64 | 0.43 | 0.59 | 0.05 | 0.04 | 0.29 |
| 1154 | 277.2 | 15.194 | 0.60 | 0.60 | 0.36 | 0.54 | 0.06 | 0.03 | 0.51 |
| 1194 | 287.9 | 15.229 | 0.63 | 0.62 | 0.43 | 0.58 | 0.01 | 0.01 | 0.46 |
| 1234 | 307.5 | 15.283 | 0.80 | 0.72 | 0.46 | 0.66 | 0.33 | 0.20 | 0.75 |
| 1273 | 315.4 | 15.310 | 0.79 | 0.72 | 0.47 | 0.66 | 0.07 | 0.03 | 0.33 |
| 1313 | 328.1 | 15.334 | 0.78 | 0.68 | 0.45 | 0.63 | 0.07 | 0.08 | 1.04 |
| 1353 | 335.0 | 15.337 | 0.64 | 0.53 | 0.32 | 0.48 | 0.09 | 0.10 | 1.17 |
| 1393 | 346.2 | 15.369 | 0.45 | 0.41 | 0.24 | 0.37 | 0.35 | 0.21 | 0.36 |
| 1433 | 362.9 | 15.466 | 0.43 | 0.42 | 0.25 | 0.38 | 0.21 | 0.10 | 1.00 |
| 1472 | 389.5 | 15.481 | 0.38 | 0.37 | 0.24 | 0.34 | 0.06 | 0.03 | 0.56 |
| 1512 | 399.9 | 15.500 | 0.41 | 0.33 | 0.29 | 0.33 | 0.09 | 0.06 | 1.76 |
| 1552 | 400.5 | 15.531 | 0.36 | 0.28 | 0.36 | 0.31 | 0.10 | 0.10 | 2.77 |
| 1592 | 400.2 | 15.517 | 0.36 | 0.26 | 0.41 | 0.30 | 0.12 | 0.16 | 1.15 |
| 1631 | 426.5 | 15.573 | 0.42 | 0.24 | 0.39 | 0.29 | 0.04 | 0.03 | 2.94 |
| 1671 | 449.6 | 15.732 | 0.35 | 0.23 | 0.27 | 0.25 | 0.06 | 0.03 | 3.22 |
| 1711 | 459.3 | 15.769 | 0.26 | 0.19 | 0.08 | 0.17 | 0.41 | 0.27 | 2.24 |
| 1751 | 492.9 | 15.934 | 0.17 | 0.14 | 0.02 | 0.12 | 0.44 | 0.27 | 3.87 |
| 1791 | 528.4 | 16.068 | 0.13 | 0.16 | 0.02 | 0.12 | 0.82 | 0.19 | 4.95 |
| 1830 | 525.3 | 16.006 | 0.06 | 0.18 | 0.07 | 0.14 | 3.17 | 0.60 | 7.20 |
| 1870 | 543.6 | 16.067 | 0.09 | 0.25 | 0.07 | 0.19 | 2.82 | 0.75 | 5.65 |
| 1910 | 571.2 | 16.211 | 0.09 | 0.26 | 0.05 | 0.19 | 3.26 | 0.90 | 8.07 |
| 1950 | 578.4 | 16.221 | 0.05 | 0.21 | 0.02 | 0.15 | 2.36 | 1.04 | 7.11 |
| 1989 | 604.5 | 16.302 | 0.07 | 0.25 | 0.05 | 0.18 | 3.16 | 1.49 | 6.71 |
| 2029 | 604.1 | 16.264 | 0.00 | 0.22 | 0.05 | 0.16 | 3.61 | 1.59 | 8.88 |
| 2069 | 634.1 | 16.438 | 0.05 | 0.18 | 0.04 | 0.14 | 4.23 | 1.83 | 10.33 |
| 2109 | 651.5 | 16.413 | 0.03 | 0.17 | 0.05 | 0.13 | 5.44 | 2.24 | 9.43 |
| 2149 | 685.8 | 16.533 | 0.05 | 0.19 | 0.04 | 0.14 | 7.11 | 2.04 | 9.37 |
| 2188 | 695.0 | 16.546 | 0.04 | 0.18 | 0.05 | 0.14 | 8.76 | 2.54 | 7.46 |

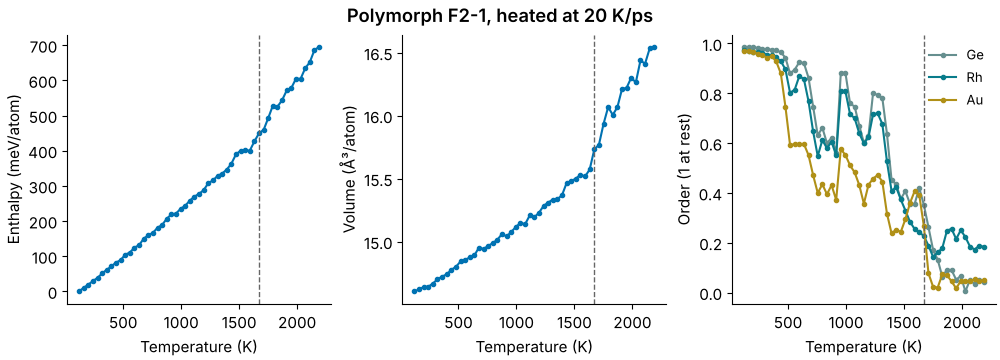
The enthalpy (from the first point), volume and each element's order as polymorph F2-1 is heated at 20 K/ps in the learned potential. The dashed line, at 1671 K, is where the order's mean over the atoms falls under 0.25 for good.

Heated at 20 K/ps, the crystal lost its order at about 1671 K, and all its atoms flowed from about 2029 K.

Another run, with the order's mean over the atoms, and the least move among the elements:

| T (K) | Enthalpy (meV/atom) | V (Å³/atom) | Mean order | Move |
| --- | --- | --- | --- | --- |
| 120 | 0.0 | 14.600 | 0.98 | 0.00 |
| 160 | 10.0 | 14.625 | 0.96 | 0.01 |
| 199 | 20.2 | 14.638 | 0.97 | 0.01 |
| 239 | 31.8 | 14.646 | 0.97 | 0.01 |
| 279 | 42.3 | 14.678 | 0.96 | 0.01 |
| 319 | 50.9 | 14.699 | 0.96 | 0.00 |
| 358 | 64.0 | 14.740 | 0.94 | 0.01 |
| 398 | 74.0 | 14.741 | 0.93 | 0.00 |
| 438 | 84.3 | 14.783 | 0.91 | 0.01 |
| 478 | 90.8 | 14.791 | 0.90 | 0.02 |
| 518 | 103.2 | 14.830 | 0.79 | 0.03 |
| 557 | 115.2 | 14.857 | 0.73 | 0.05 |
| 597 | 128.6 | 14.881 | 0.73 | 0.01 |
| 637 | 137.4 | 14.895 | 0.78 | 0.05 |
| 677 | 147.3 | 14.914 | 0.79 | 0.03 |
| 716 | 159.4 | 14.951 | 0.77 | 0.04 |
| 756 | 165.1 | 14.969 | 0.77 | 0.02 |
| 796 | 176.5 | 14.966 | 0.79 | 0.01 |
| 836 | 189.0 | 15.001 | 0.79 | 0.01 |
| 876 | 198.9 | 15.030 | 0.75 | 0.01 |
| 915 | 213.1 | 15.055 | 0.73 | 0.02 |
| 955 | 225.8 | 15.078 | 0.72 | 0.01 |
| 995 | 234.9 | 15.125 | 0.76 | 0.03 |
| 1035 | 249.5 | 15.125 | 0.72 | 0.07 |
| 1074 | 259.3 | 15.158 | 0.64 | 0.05 |
| 1114 | 282.1 | 15.209 | 0.49 | 0.16 |
| 1154 | 279.8 | 15.201 | 0.38 | 0.23 |
| 1194 | 290.3 | 15.244 | 0.28 | 0.21 |
| 1234 | 313.8 | 15.270 | 0.30 | 0.15 |
| 1273 | 325.7 | 15.347 | 0.28 | 0.11 |
| 1313 | 322.7 | 15.289 | 0.28 | 0.02 |
| 1353 | 339.0 | 15.368 | 0.25 | 0.02 |
| 1393 | 358.9 | 15.409 | 0.24 | 0.11 |
| 1433 | 371.7 | 15.458 | 0.20 | 0.20 |
| 1472 | 371.8 | 15.439 | 0.20 | 0.18 |
| 1512 | 389.8 | 15.500 | 0.22 | 0.04 |
| 1552 | 403.6 | 15.543 | 0.20 | 0.02 |
| 1592 | 419.6 | 15.532 | 0.21 | 0.06 |
| 1631 | 443.2 | 15.663 | 0.18 | 0.02 |
| 1671 | 441.2 | 15.689 | 0.17 | 0.06 |
| 1711 | 478.6 | 15.818 | 0.15 | 0.03 |
| 1751 | 481.0 | 15.932 | 0.13 | 0.21 |
| 1791 | 493.8 | 15.923 | 0.14 | 0.13 |
| 1830 | 511.1 | 15.974 | 0.13 | 0.11 |
| 1870 | 531.7 | 16.031 | 0.13 | 0.29 |
| 1910 | 557.7 | 16.117 | 0.11 | 0.38 |
| 1950 | 573.2 | 16.180 | 0.11 | 0.92 |
| 1989 | 601.0 | 16.309 | 0.10 | 1.80 |
| 2029 | 626.1 | 16.282 | 0.09 | 3.13 |
| 2069 | 624.6 | 16.281 | 0.08 | 4.21 |
| 2109 | 641.1 | 16.305 | 0.08 | 3.83 |
| 2149 | 663.5 | 16.492 | 0.06 | 3.15 |

Another run, with the order's mean over the atoms, and the least move among the elements:

| T (K) | Enthalpy (meV/atom) | V (Å³/atom) | Mean order | Move |
| --- | --- | --- | --- | --- |
| 120 | 0.0 | 14.588 | 0.98 | 0.00 |
| 160 | 9.7 | 14.608 | 0.97 | 0.00 |
| 199 | 20.1 | 14.639 | 0.97 | 0.00 |
| 239 | 31.4 | 14.646 | 0.97 | 0.00 |
| 279 | 40.6 | 14.672 | 0.96 | 0.01 |
| 319 | 54.4 | 14.718 | 0.94 | 0.01 |
| 358 | 63.6 | 14.722 | 0.94 | 0.01 |
| 398 | 75.7 | 14.745 | 0.94 | 0.01 |
| 438 | 85.2 | 14.764 | 0.93 | 0.00 |
| 478 | 94.2 | 14.794 | 0.93 | 0.01 |
| 518 | 103.6 | 14.799 | 0.93 | 0.01 |
| 557 | 116.7 | 14.823 | 0.92 | 0.01 |
| 597 | 129.2 | 14.836 | 0.89 | 0.01 |
| 637 | 139.5 | 14.882 | 0.79 | 0.04 |
| 677 | 149.3 | 14.926 | 0.72 | 0.07 |
| 716 | 154.8 | 14.943 | 0.78 | 0.01 |
| 756 | 166.8 | 14.946 | 0.75 | 0.03 |
| 796 | 177.4 | 14.977 | 0.74 | 0.02 |
| 836 | 192.9 | 15.014 | 0.65 | 0.08 |
| 876 | 200.3 | 15.032 | 0.64 | 0.02 |
| 915 | 214.9 | 15.058 | 0.72 | 0.04 |
| 955 | 226.8 | 15.067 | 0.75 | 0.15 |
| 995 | 238.4 | 15.121 | 0.73 | 0.01 |
| 1035 | 250.2 | 15.128 | 0.62 | 0.10 |
| 1074 | 263.4 | 15.198 | 0.58 | 0.06 |
| 1114 | 260.9 | 15.158 | 0.59 | 0.01 |
| 1154 | 289.9 | 15.235 | 0.61 | 0.03 |
| 1194 | 297.8 | 15.274 | 0.55 | 0.02 |
| 1234 | 304.8 | 15.239 | 0.54 | 0.02 |
| 1273 | 311.6 | 15.295 | 0.70 | 0.10 |
| 1313 | 336.2 | 15.329 | 0.69 | 0.23 |
| 1353 | 351.5 | 15.446 | 0.54 | 0.07 |
| 1393 | 352.8 | 15.367 | 0.65 | 0.04 |
| 1433 | 371.9 | 15.474 | 0.56 | 0.07 |
| 1472 | 390.3 | 15.498 | 0.44 | 0.20 |
| 1512 | 382.1 | 15.447 | 0.48 | 0.03 |
| 1552 | 401.4 | 15.520 | 0.63 | 0.27 |
| 1592 | 431.8 | 15.579 | 0.62 | 0.13 |
| 1631 | 454.9 | 15.719 | 0.54 | 0.04 |
| 1671 | 462.6 | 15.784 | 0.49 | 0.06 |
| 1711 | 477.1 | 15.870 | 0.46 | 0.10 |
| 1751 | 495.7 | 15.968 | 0.40 | 0.18 |
| 1791 | 505.0 | 15.991 | 0.37 | 0.38 |
| 1830 | 517.6 | 16.009 | 0.37 | 0.30 |
| 1870 | 529.2 | 15.974 | 0.36 | 0.46 |
| 1910 | 557.6 | 16.112 | 0.38 | 0.90 |
| 1950 | 580.3 | 16.177 | 0.33 | 1.48 |
| 1989 | 610.3 | 16.319 | 0.27 | 2.13 |
| 2029 | 643.3 | 16.371 | 0.27 | 2.05 |
| 2069 | 691.1 | 16.501 | 0.25 | 2.57 |
| 2109 | 671.5 | 16.562 | 0.23 | 2.29 |
| 2149 | 673.2 | 16.493 | 0.27 | 2.67 |
| 2188 | 710.3 | 16.574 | 0.25 | 2.22 |
| 2228 | 735.7 | 16.767 | 0.21 | 2.53 |
| 2268 | 761.6 | 16.765 | 0.16 | 4.64 |
| 2308 | 759.0 | 16.735 | 0.07 | 5.39 |
| 2347 | 784.5 | 16.890 | 0.00 | 4.74 |
| 2387 | 787.3 | 16.877 | 0.00 | 5.52 |
| 2427 | 836.3 | 17.047 | 0.01 | 6.63 |

Read in the same way, the runs give:

| Run | Order lost (K) | Flows (K) |
| --- | --- | --- |
| 1 | 1671 | 2029 |
| 2 | 1353 | 1989 |
| 3 | 2228 | 1989 |

Over 3 independent heating runs the order was lost at 1751 ± 256 K. That error is the runs' scatter, and leaves out the potential's own. It is the standard error of the mean, or half the step between rows if that is larger.

### The crystal beside its own melt

A second copy of the box was melted, and cooled to 1430 K. That melt and the crystal were each followed there for 8 ps at zero pressure. The enthalpy is from the crystal at rest. Errors are from five blocks, and are doubled, since blocks so short are correlated.

|  | Enthalpy (meV/atom) | V (Å³/atom) |
| --- | --- | --- |
| Crystal | 404.8 ± 4.7 | 15.465 ± 0.013 |
| Melt | 565.0 ± 6.9 | 16.104 ± 0.025 |

So the heat of melting at that temperature is 565.0 − 404.8 = 160 ± 8 meV per atom, and the volume changes by 16.104/15.465 − 1 = 4%. A melt that is thick at that temperature may not have had time to settle, which those errors leave out.

A surface takes away the barrier to melting, so such a melt was stacked on a slab of the crystal 98.2 Å thick, cut across the c axis where that leaves the least dipole. That gave 1296 atoms, 150.7 Å long, with two interfaces of 136 Å². Copies settled for 4 ps at each temperature and then ran for 40 ps at zero pressure. Melting takes up heat and freezing gives it out, so the enthalpy shows which side grows. The table has it in meV per atom, from the mean of each run's first three values.

| Time (ps) | 1140 K | 1280 K | 1420 K | 1560 K | 1700 K | 1850 K |
| --- | --- | --- | --- | --- | --- | --- |
| 1 | 9.2 | 1.1 | -2.8 | -2.1 | 6.8 | -6.7 |
| 3 | -6.3 | 1.7 | 3.4 | -3.3 | 1.5 | 11.5 |
| 5 | -2.9 | -2.8 | -0.6 | 5.4 | -8.3 | -4.8 |
| 7 | -5.3 | -3.9 | 8.0 | 0.7 | 11.0 | 6.0 |
| 9 | -6.6 | 0.0 | 7.5 | -4.6 | -0.1 | 14.4 |
| 11 | -10.6 | -7.1 | 9.4 | -1.3 | -5.5 | 4.2 |
| 13 | -10.9 | 0.8 | 6.9 | -0.3 | 3.6 | 5.3 |
| 15 | -6.3 | -6.5 | 2.9 | -3.1 | 9.5 | 2.8 |
| 17 | -7.5 | -2.2 | 2.2 | 8.1 | 5.4 | 18.1 |
| 19 | -11.1 | -10.8 | -7.2 | 6.5 | -0.3 | 19.3 |
| 21 | -9.7 | -10.7 | 4.4 | 7.7 | 12.1 | 26.9 |
| 23 | -10.9 | -5.5 | -1.1 | 5.7 | 2.4 | 23.0 |
| 25 | -15.3 | -7.4 | -5.9 | 11.9 | -0.9 | 5.8 |
| 27 | -13.7 | -0.4 | -11.0 | 13.5 | -2.8 | 10.1 |
| 29 | -15.9 | -8.1 | -10.9 | 4.7 | 8.2 | 7.5 |
| 31 | -13.4 | -7.3 | -13.3 | 13.8 | 4.0 | 15.9 |
| 33 | -17.8 | -11.6 | -20.7 | 7.9 | 9.4 | 8.0 |
| 35 | -15.0 | -8.9 | -20.9 | 13.5 | 9.6 | 12.1 |
| 37 | -20.2 | -14.5 | -23.7 | 14.3 | 8.4 | 13.5 |
| 39 | -17.2 | -16.9 | -22.9 | 18.9 | 17.4 | 15.4 |

The mean of the last three values, over the heat of melting of 160 meV per atom, is the run's rise, which is about the share of the box that melted between those times. It misses what melted sooner, so it can be small in a hot run whose slab has gone. Its error is from the scatter between successive values, taken 1.6 times since they are correlated. The table also gives the share of each element's atoms in the slab that ended within 1.5 Å of where they began, and the share of the melt's atoms within 0.7 Å of the crystal's lattice, carried on beyond its faces, at the start and at the end. A run melts if its rise is over 6% and over twice its error. If instead no element kept 30% of its places, its slab counts as gone, by melting while it settled, provided that a colder run melted. Otherwise it has only left its places, as sliding would do too. It grows if half the melt ends on the lattice, or if the enthalpy fell by 6% and the share on the lattice rose by 10 points, since a cold melt also gives out heat by relaxing.

| T (K) | Rise (%) | Ge kept (%) | Rh kept (%) | Au kept (%) | Melt on the lattice (%) | Verdict |
| --- | --- | --- | --- | --- | --- | --- |
| 1140 | -11 ± 3 | 46 | 46 | 18 | 13 to 9 | steady |
| 1280 | -8 ± 3 | 50 | 50 | 9 | 6 to 7 | steady |
| 1420 | -14 ± 3 | 96 | 99 | 16 | 6 to 2 | steady |
| 1560 | 10 ± 3 | 6 | 1 | 1 | 10 to 6 | melts |
| 1700 | 7 ± 5 | 8 | 30 | 1 | 8 to 6 | steady |
| 1850 | 9 ± 5 | 12 | 7 | 1 | 8 to 9 | slab gone |

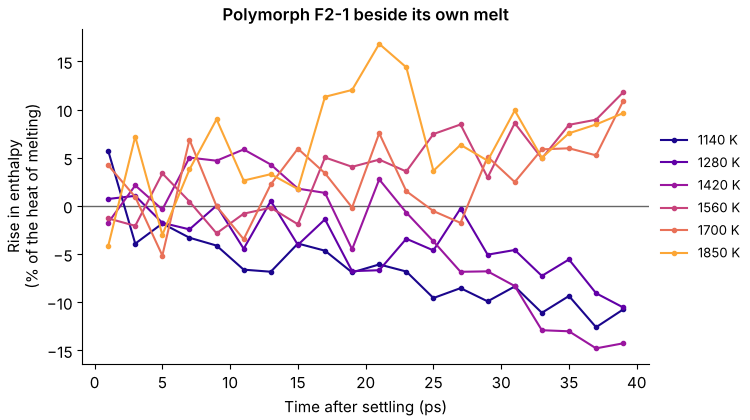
The enthalpy of a box of polymorph F2-1 and its melt against time, at 6 temperatures, from each run's start and as a share of the heat of melting. A rising line is melting, and a falling one is growth or a relaxing melt. A level line is a slab that neither melts nor grows, or one that has already gone. At 1850 K the slab had gone, but any rise from the run's start to its end is too small or too uncertain to show by itself that it melted.

Beside its own melt it melted from 1850 K, and at 1700 K did not clearly melt in 40 ps. It was never seen to grow, so the melting point may be well below 1850 K, and below runs in which the slab stood. A complex crystal grows far more slowly than it melts, and a slab this thin can melt a little below the bulk. This is melting to a liquid of the same composition, and a real sample may first split into other compounds, which takes longer than any of these runs.

### Runs at fixed temperatures

Independent runs began from the crystal at rest. Each settled for 10 ps and was measured for 20 ps at zero pressure, and then ran for 20 ps in its mean cell with a weak thermostat, so that the vibrations are undisturbed. The temperatures were chosen from the runs above. The enthalpy is measured from the crystal at rest, and errors are from five blocks.

| T set (K) | T found (K) | Enthalpy (meV/atom) | V (Å³/atom) | a (Å) | b (Å) | c (Å) | α (°) | β (°) | γ (°) |
| --- | --- | --- | --- | --- | --- | --- | --- | --- | --- |
| 300 | 304 | 79.3 ± 0.6 | 14.698 ± 0.003 | 3.857 ± 0.002 | 3.859 ± 0.002 | 47.476 ± 0.025 | 92.34 ± 0.05 | 87.65 ± 0.04 | 89.99 ± 0.02 |
| 575 | 583 | 153.1 ± 0.9 | 14.870 ± 0.005 | 3.851 ± 0.002 | 3.851 ± 0.002 | 48.185 ± 0.021 | 91.48 ± 0.16 | 87.76 ± 0.27 | 90.47 ± 0.03 |
| 850 | 851 | 227.0 ± 1.8 | 15.027 ± 0.004 | 3.861 ± 0.003 | 3.861 ± 0.003 | 48.452 ± 0.057 | 91.32 ± 0.23 | 87.98 ± 0.45 | 90.41 ± 0.02 |
| 1150 | 1125 | 306.2 ± 1.3 | 15.205 ± 0.008 | 3.870 ± 0.003 | 3.878 ± 0.003 | 48.849 ± 0.056 | 93.87 ± 0.19 | 86.22 ± 0.20 | 90.31 ± 0.03 |
| 1425 | 1445 | 419.0 ± 3.2 | 15.588 ± 0.019 | 3.875 ± 0.006 | 3.881 ± 0.005 | 50.052 ± 0.123 | 94.29 ± 0.53 | 85.78 ± 0.40 | 89.96 ± 0.06 |

A run that is still changing shows a drift. These are successive tenths of each measured stretch, as the enthalpy in meV per atom and V in Å³ per atom.

| Tenth | 300 K | 575 K | 850 K | 1150 K | 1425 K |
| --- | --- | --- | --- | --- | --- |
| 1 | 77.8, 14.689 | 152.9, 14.866 | 235.6, 15.051 | 306.5, 15.232 | 422.0, 15.646 |
| 2 | 80.5, 14.698 | 157.9, 14.897 | 230.0, 15.031 | 310.3, 15.216 | 416.8, 15.593 |
| 3 | 80.8, 14.712 | 151.0, 14.877 | 226.8, 15.041 | 297.3, 15.219 | 427.2, 15.624 |
| 4 | 80.5, 14.685 | 155.8, 14.882 | 228.1, 15.019 | 311.3, 15.218 | 421.3, 15.638 |
| 5 | 80.4, 14.709 | 151.1, 14.871 | 230.2, 15.032 | 314.0, 15.212 | 416.3, 15.575 |
| 6 | 79.7, 14.704 | 153.9, 14.874 | 220.4, 15.004 | 304.7, 15.200 | 409.7, 15.552 |
| 7 | 76.8, 14.694 | 150.9, 14.871 | 222.2, 15.035 | 302.6, 15.173 | 399.9, 15.497 |
| 8 | 77.8, 14.710 | 149.2, 14.856 | 221.6, 14.999 | 302.0, 15.194 | 421.4, 15.557 |
| 9 | 79.5, 14.687 | 152.3, 14.850 | 226.7, 15.034 | 309.8, 15.207 | 431.2, 15.593 |
| 10 | 79.4, 14.694 | 156.1, 14.857 | 228.2, 15.017 | 303.6, 15.178 | 424.2, 15.608 |

Straight lines were put through the runs at 300, 575, 850 and 1150 K. They take the two coldest runs, and further ones for as long as the framework stands, no element diffuses and the relaxed frame stays within 3 meV per atom of the coldest's (below). A line's slope is Σ (T − T̄) y / Σ (T − T̄)², where T is the temperature found and Σ (T − T̄)² = 372939 K². With y = ln V, the volume's expansion is 15.310/372939 = 41 ± 1 × 10⁻⁶/K. The same for a, b and c gives 5 ± 3, 6 ± 4 and 33 ± 5 × 10⁻⁶/K. With y the enthalpy in meV, the heat capacity is 103038/372939 = 0.2763 meV/K per atom, or 3.21 ± 0.05 k. The errors are from the blocks' errors, or from the points' scatter about the line where that is larger. These are means over that range with classical nuclei, and a classical harmonic crystal has exactly 3 k. Here Au's order falls from 0.95 to 0.37, so the slopes need not be those of the undisturbed crystal at 300 K.

### Whether it survives

The last frame of each run was relaxed at 0 K, cell and all. A crystal that only vibrated returns to its starting energy, one that gathered defects ends above it, and an end below it is a lower structure or distortion that this box can hold. The framework counts as standing if the order's mean over the atoms is over 0.2 and some element's is over 0.3.

| T (K) | Ge order | Rh order | Au order | Mean order | Relaxed energy (meV/atom) | Relaxed V (Å³/atom) | Atoms off their sites |
| --- | --- | --- | --- | --- | --- | --- | --- |
| 300 | 0.98 | 0.96 | 0.95 | 0.96 | -0.4 | 14.553 | 0 |
| 575 | 0.91 | 0.86 | 0.60 | 0.80 | -2.0 | 14.578 | 1 Rh, 30 Au |
| 850 | 0.89 | 0.82 | 0.53 | 0.75 | -2.0 | 14.578 | 1 Rh, 30 Au |
| 1150 | 0.68 | 0.65 | 0.37 | 0.58 | -1.0 | 14.577 | 2 Ge, 3 Rh, 54 Au |
| 1425 | 0.54 | 0.50 | 0.09 | 0.40 | 5.2 | 14.614 | 10 Ge, 26 Rh, 105 Au |

The framework stood for 50 ps at 300, 575, 850, 1150 and 1425 K. Relaxed at 0 K, the last frame from 300 K returned to the starting structure. That from 850 K ended 2.0 meV per atom below the starting structure, with 31 atoms more than 0.7 Å from any starting site of their element, and 575 and 1150 K gave a lower state too. That from 1425 K ended 5.2 meV per atom above the starting structure, with 141 atoms more than 0.7 Å from any starting site of their element. Most Ge atoms were at some time over 1 Å from their first site at 1425 K, though no D was resolved. Wide swings, groups that turn or tilt, and a few hops can each do that. Au diffused through the standing framework at 1425 K, with D = 1.3 × 10⁻⁵ cm²/s at 1425 K. Au changed place at 1150 K without travelling far, whether by hops, by groups that turn or by a part that slid. Most Au atoms were at some time over 1 Å from their first site at 575 and 850 K, though no D was resolved. Wide swings, groups that turn or tilt, and a few hops can each do that.

### Thermal motion

The atoms' paths were followed over the last 40 ps of each run.

The mean squared displacement of Ge, in Å²:

| Time (ps) | 300 K | 575 K | 850 K | 1150 K | 1425 K |
| --- | --- | --- | --- | --- | --- |
| 0.05 | 0.022 | 0.043 | 0.062 | 0.083 | 0.106 |
| 0.10 | 0.053 | 0.098 | 0.144 | 0.194 | 0.247 |
| 0.15 | 0.054 | 0.104 | 0.161 | 0.225 | 0.307 |
| 0.26 | 0.038 | 0.081 | 0.134 | 0.205 | 0.328 |
| 0.46 | 0.051 | 0.100 | 0.159 | 0.236 | 0.381 |
| 0.77 | 0.052 | 0.104 | 0.166 | 0.249 | 0.417 |
| 1.33 | 0.052 | 0.107 | 0.177 | 0.256 | 0.463 |
| 2.29 | 0.052 | 0.104 | 0.174 | 0.245 | 0.524 |
| 3.98 | 0.055 | 0.115 | 0.198 | 0.273 | 0.608 |
| 6.02 | 0.055 | 0.125 | 0.223 | 0.270 | 0.701 |
| 8.01 | 0.053 | 0.134 | 0.236 | 0.278 | 0.793 |
| 10.00 | 0.056 | 0.131 | 0.250 | 0.254 | 0.852 |
| 11.98 | 0.054 | 0.138 | 0.260 | 0.260 | 0.923 |
| 13.97 | 0.057 | 0.120 | 0.261 | 0.247 | 1.021 |
| 16.01 | 0.055 | 0.120 | 0.278 | 0.268 | 1.095 |

The mean squared displacement of Rh, in Å²:

| Time (ps) | 300 K | 575 K | 850 K | 1150 K | 1425 K |
| --- | --- | --- | --- | --- | --- |
| 0.05 | 0.015 | 0.029 | 0.043 | 0.058 | 0.075 |
| 0.10 | 0.031 | 0.061 | 0.091 | 0.126 | 0.167 |
| 0.15 | 0.028 | 0.056 | 0.088 | 0.129 | 0.180 |
| 0.26 | 0.029 | 0.058 | 0.089 | 0.128 | 0.181 |
| 0.46 | 0.033 | 0.065 | 0.101 | 0.145 | 0.209 |
| 0.77 | 0.037 | 0.070 | 0.110 | 0.154 | 0.228 |
| 1.33 | 0.037 | 0.069 | 0.112 | 0.159 | 0.249 |
| 2.29 | 0.037 | 0.068 | 0.114 | 0.154 | 0.277 |
| 3.98 | 0.039 | 0.074 | 0.127 | 0.169 | 0.315 |
| 6.02 | 0.039 | 0.082 | 0.141 | 0.164 | 0.364 |
| 8.01 | 0.039 | 0.083 | 0.151 | 0.174 | 0.385 |
| 10.00 | 0.040 | 0.087 | 0.158 | 0.170 | 0.407 |
| 11.98 | 0.040 | 0.088 | 0.162 | 0.157 | 0.436 |
| 13.97 | 0.041 | 0.079 | 0.162 | 0.160 | 0.455 |
| 16.01 | 0.039 | 0.078 | 0.172 | 0.166 | 0.489 |

The mean squared displacement of Au, in Å²:

| Time (ps) | 300 K | 575 K | 850 K | 1150 K | 1425 K |
| --- | --- | --- | --- | --- | --- |
| 0.05 | 0.009 | 0.018 | 0.026 | 0.035 | 0.044 |
| 0.10 | 0.028 | 0.057 | 0.082 | 0.111 | 0.141 |
| 0.15 | 0.044 | 0.092 | 0.134 | 0.184 | 0.242 |
| 0.26 | 0.061 | 0.129 | 0.198 | 0.282 | 0.408 |
| 0.46 | 0.072 | 0.152 | 0.252 | 0.384 | 0.680 |
| 0.77 | 0.094 | 0.168 | 0.297 | 0.461 | 1.014 |
| 1.33 | 0.100 | 0.203 | 0.386 | 0.532 | 1.542 |
| 2.29 | 0.080 | 0.226 | 0.506 | 0.659 | 2.348 |
| 3.98 | 0.095 | 0.272 | 0.689 | 0.913 | 3.609 |
| 6.02 | 0.097 | 0.332 | 0.816 | 1.080 | 5.225 |
| 8.01 | 0.094 | 0.402 | 1.081 | 1.197 | 6.740 |
| 10.00 | 0.087 | 0.436 | 1.348 | 1.383 | 8.423 |
| 11.98 | 0.092 | 0.496 | 1.579 | 1.434 | 9.920 |
| 13.97 | 0.099 | 0.518 | 1.853 | 1.307 | 11.355 |
| 16.01 | 0.092 | 0.501 | 1.952 | 1.319 | 12.744 |

U is the variance of an atom's position along one direction, for the atoms that kept to one site, with their mean position over each picosecond within 1 Å of it, and B = 8π²U is the thermal factor that diffraction would measure. Their errors are from the scatter among copies of one site, and from how far the run was off its temperature, and are doubled, since the copies don't move independently. The counts and the furthest move compare an atom's mean position in the last picosecond with that in the first, so they leave out vibration and fast turning. D is a sixth of the slope of the mean squared displacement, between a tenth and four tenths of the run. It is resolved if it's over three times its error, from resampling the atoms, and ten atoms went beyond 2 Å, or if it's over twice its error and five went beyond 6 Å. The element then diffuses if two went beyond 6 Å, and otherwise D is an upper limit. Short of that, it changes place if any atom went beyond 2 Å, and strays if over a quarter of its atoms didn't keep to one site. Otherwise it vibrates, off its site if half its atoms ended over 0.5 Å from any.

| T (K) | Element | Atoms | Kept one site | Median from a site (Å) | U (Å²) | B (Å²) | Over 2 Å | Over 6 Å | Furthest (Å) | D (cm²/s) | Verdict |
| --- | --- | --- | --- | --- | --- | --- | --- | --- | --- | --- | --- |
| 300 | Ge | 36 | 36 | 0.05 | 0.0090 ± 0.0005 | 0.71 ± 0.04 | 0 | 0 | 0.3 | not resolved | vibrates |
| 300 | Rh | 288 | 288 | 0.03 | 0.0065 ± 0.0003 | 0.51 ± 0.02 | 0 | 0 | 0.6 | not resolved | vibrates |
| 300 | Au | 108 | 108 | 0.09 | 0.0153 ± 0.0006 | 1.21 ± 0.05 | 0 | 0 | 0.5 | not resolved | vibrates |
| 575 | Ge | 36 | 36 | 0.25 | 0.0203 ± 0.0007 | 1.60 ± 0.05 | 0 | 0 | 0.4 | not resolved | vibrates |
| 575 | Rh | 288 | 288 | 0.15 | 0.0133 ± 0.0004 | 1.05 ± 0.03 | 0 | 0 | 0.9 | not resolved | vibrates |
| 575 | Au | 108 | 42 | 0.36 | 0.0335 ± 0.0023 | 2.64 ± 0.18 | 0 | 0 | 1.9 | not resolved | strays |
| 850 | Ge | 36 | 36 | 0.30 | 0.0377 ± 0.0007 | 2.98 ± 0.05 | 0 | 0 | 0.8 | not resolved | vibrates |
| 850 | Rh | 288 | 286 | 0.23 | 0.0231 ± 0.0003 | 1.82 ± 0.03 | 0 | 0 | 1.1 | not resolved | vibrates |
| 850 | Au | 108 | 18 | 0.49 | 0.0431 ± 0.0013 | 3.40 ± 0.10 | 6 | 0 | 3.6 | not resolved | changes place |
| 1150 | Ge | 36 | 23 | 0.59 | 0.0366 ± 0.0017 | 2.89 ± 0.13 | 0 | 0 | 0.3 | not resolved | strays |
| 1150 | Rh | 288 | 253 | 0.32 | 0.0223 ± 0.0010 | 1.76 ± 0.08 | 0 | 0 | 0.5 | not resolved | vibrates |
| 1150 | Au | 108 | 8 | 0.72 | 0.0404 ± 0.0025 | 3.19 ± 0.20 | 42 | 0 | 3.2 | at most 5.68e-7 ± 7.42e-8 | changes place |
| 1425 | Ge | 36 | 14 | 0.62 | 0.0492 ± 0.0017 | 3.88 ± 0.14 | 2 | 0 | 2.5 | not resolved | changes place |
| 1425 | Rh | 288 | 192 | 0.50 | 0.0298 ± 0.0008 | 2.35 ± 0.07 | 8 | 0 | 4.9 | not resolved | changes place |
| 1425 | Au | 108 | 0 | 1.34 | none | none | 86 | 32 | 11.7 | 1.28e-5 ± 1.02e-6 | diffuses |

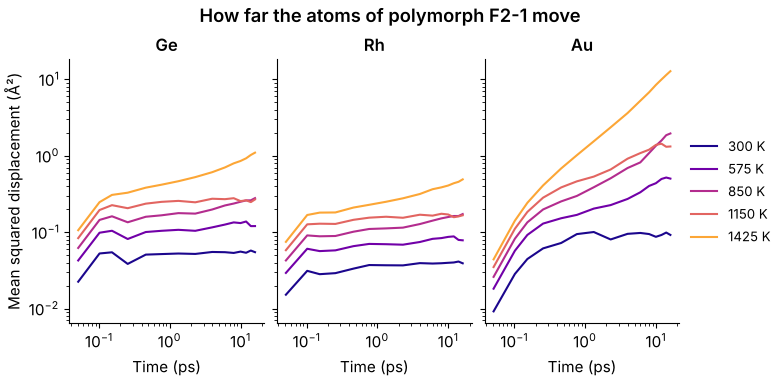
Each element's mean squared displacement against time in polymorph F2-1, with no defects put in. A level line is bounded motion, such as vibration or a group's turning, and one that keeps rising is hopping, diffusion or the sliding of layers or chains.

### Radial distributions

g(r) is the density of one element's atoms at a distance r from another's, over their mean density. It was gathered in the mean cell in steps of 0.05 Å, and is printed in steps of 0.1 Å from the first that isn't empty.

At 300 K:

| r (Å) | Ge–Ge | Ge–Rh | Ge–Au | Rh–Rh | Rh–Au | Au–Au |
| --- | --- | --- | --- | --- | --- | --- |
| 2.35 | 0 | 0.16 | 0 | 0 | 0 | 0 |
| 2.45 | 0 | 1.67 | 0 | 0.03 | 0 | 0 |
| 2.55 | 0 | 5.59 | 0.04 | 1.60 | 0.01 | 0.52 |
| 2.65 | 0 | 8.13 | 0.18 | 10.22 | 0.10 | 8.01 |
| 2.75 | 0 | 6.41 | 0.34 | 10.23 | 0.61 | 15.49 |
| 2.85 | 0 | 3.08 | 0.66 | 2.25 | 0.91 | 13.32 |
| 2.95 | 0 | 1.07 | 0.83 | 0.20 | 0.44 | 11.69 |
| 3.05 | 0 | 0.34 | 1.02 | 0.02 | 0.09 | 7.39 |
| 3.15 | 0 | 0.14 | 0.88 | 0.01 | 0.02 | 2.94 |
| 3.25 | 0.01 | 0.07 | 0.70 | 0.02 | 0.01 | 0.91 |
| 3.35 | 0.39 | 0.03 | 0.27 | 0.03 | 0.01 | 0.42 |
| 3.45 | 1.83 | 0.03 | 0.10 | 0.05 | 0 | 0.33 |
| 3.55 | 3.95 | 0.07 | 0.02 | 0.14 | 0 | 0.61 |
| 3.65 | 6.45 | 0.21 | 0 | 0.56 | 0.01 | 1.30 |
| 3.75 | 10.22 | 0.31 | 0 | 1.82 | 0.02 | 2.32 |
| 3.85 | 12.38 | 0.24 | 0 | 2.58 | 0.07 | 3.27 |
| 3.95 | 8.86 | 0.07 | 0 | 1.28 | 0.10 | 2.58 |
| 4.05 | 3.16 | 0.02 | 0 | 0.26 | 0.07 | 1.30 |
| 4.15 | 0.94 | 0 | 0 | 0.05 | 0.06 | 0.63 |
| 4.25 | 0.23 | 0.02 | 0 | 0.05 | 0.10 | 0.41 |
| 4.35 | 0.35 | 0.20 | 0.03 | 0.11 | 0.13 | 0.72 |
| 4.45 | 1.04 | 0.98 | 0.08 | 0.48 | 0.10 | 1.13 |
| 4.55 | 2.64 | 2.93 | 0.20 | 2.40 | 0.11 | 1.48 |
| 4.65 | 3.91 | 4.84 | 0.37 | 6.18 | 0.32 | 2.78 |
| 4.75 | 3.42 | 4.08 | 0.70 | 5.10 | 0.75 | 5.72 |
| 4.85 | 1.35 | 1.72 | 0.97 | 1.38 | 0.70 | 7.55 |
| 4.95 | 0.37 | 0.41 | 0.93 | 0.24 | 0.37 | 6.05 |
| 5.05 | 1.19 | 0.08 | 0.70 | 0.08 | 0.34 | 3.90 |
| 5.15 | 4.25 | 0.09 | 0.56 | 0.12 | 0.30 | 3.17 |
| 5.25 | 7.89 | 0.31 | 0.50 | 0.63 | 0.17 | 3.05 |
| 5.35 | 10.11 | 0.64 | 0.45 | 2.16 | 0.12 | 3.27 |
| 5.45 | 8.15 | 0.58 | 0.33 | 2.43 | 0.22 | 3.46 |
| 5.55 | 4.91 | 0.31 | 0.19 | 0.92 | 0.27 | 2.02 |
| 5.65 | 1.82 | 0.30 | 0.08 | 0.19 | 0.23 | 1.06 |

At 575 K:

| r (Å) | Ge–Ge | Ge–Rh | Ge–Au | Rh–Rh | Rh–Au | Au–Au |
| --- | --- | --- | --- | --- | --- | --- |
| 2.25 | 0 | 0.03 | 0 | 0 | 0 | 0 |
| 2.35 | 0 | 0.52 | 0.01 | 0 | 0 | 0 |
| 2.45 | 0 | 2.82 | 0.11 | 0.27 | 0 | 0.04 |
| 2.55 | 0 | 5.44 | 0.23 | 3.05 | 0.03 | 1.37 |
| 2.65 | 0 | 6.58 | 0.34 | 8.81 | 0.21 | 6.78 |
| 2.75 | 0 | 5.38 | 0.50 | 8.37 | 0.51 | 12.81 |
| 2.85 | 0 | 3.38 | 0.57 | 3.42 | 0.61 | 13.81 |
| 2.95 | 0 | 1.67 | 0.59 | 0.73 | 0.41 | 10.71 |
| 3.05 | 0 | 0.67 | 0.54 | 0.11 | 0.20 | 7.25 |
| 3.15 | 0.06 | 0.27 | 0.55 | 0.04 | 0.07 | 4.02 |
| 3.25 | 0.14 | 0.11 | 0.39 | 0.02 | 0.03 | 2.15 |
| 3.35 | 0.66 | 0.05 | 0.30 | 0.04 | 0.02 | 1.05 |
| 3.45 | 1.93 | 0.05 | 0.22 | 0.07 | 0.01 | 0.60 |
| 3.55 | 4.40 | 0.08 | 0.18 | 0.22 | 0.01 | 0.73 |
| 3.65 | 7.12 | 0.16 | 0.13 | 0.73 | 0.02 | 1.08 |
| 3.75 | 9.32 | 0.24 | 0.13 | 1.71 | 0.03 | 1.57 |
| 3.85 | 10.44 | 0.23 | 0.13 | 2.09 | 0.07 | 2.08 |
| 3.95 | 8.45 | 0.12 | 0.11 | 1.32 | 0.09 | 2.16 |
| 4.05 | 4.09 | 0.05 | 0.11 | 0.46 | 0.08 | 1.90 |
| 4.15 | 1.63 | 0.03 | 0.10 | 0.14 | 0.08 | 1.61 |
| 4.25 | 0.71 | 0.08 | 0.09 | 0.10 | 0.09 | 1.26 |
| 4.35 | 0.52 | 0.42 | 0.12 | 0.25 | 0.10 | 1.20 |
| 4.45 | 1.09 | 1.38 | 0.14 | 0.86 | 0.13 | 1.30 |
| 4.55 | 2.32 | 2.87 | 0.19 | 2.75 | 0.20 | 1.77 |
| 4.65 | 3.00 | 3.87 | 0.37 | 4.95 | 0.38 | 2.74 |
| 4.75 | 2.89 | 3.50 | 0.56 | 4.44 | 0.56 | 3.95 |
| 4.85 | 1.86 | 2.08 | 0.58 | 2.05 | 0.55 | 4.91 |
| 4.95 | 1.43 | 0.86 | 0.66 | 0.60 | 0.41 | 4.98 |
| 5.05 | 2.03 | 0.28 | 0.55 | 0.20 | 0.28 | 4.53 |
| 5.15 | 4.60 | 0.18 | 0.49 | 0.27 | 0.21 | 3.79 |
| 5.25 | 7.24 | 0.34 | 0.45 | 0.87 | 0.20 | 3.36 |
| 5.35 | 8.66 | 0.48 | 0.38 | 1.83 | 0.23 | 3.47 |
| 5.45 | 7.56 | 0.52 | 0.36 | 1.97 | 0.26 | 3.79 |
| 5.55 | 5.10 | 0.42 | 0.37 | 1.12 | 0.27 | 3.51 |
| 5.65 | 2.52 | 0.42 | 0.32 | 0.41 | 0.24 | 3.17 |

At 850 K:

| r (Å) | Ge–Ge | Ge–Rh | Ge–Au | Rh–Rh | Rh–Au | Au–Au |
| --- | --- | --- | --- | --- | --- | --- |
| 2.15 | 0 | 0.01 | 0 | 0 | 0 | 0 |
| 2.25 | 0 | 0.12 | 0 | 0 | 0 | 0 |
| 2.35 | 0 | 1.01 | 0.01 | 0.03 | 0 | 0 |
| 2.45 | 0 | 3.19 | 0.13 | 0.59 | 0 | 0.18 |
| 2.55 | 0 | 5.23 | 0.26 | 3.58 | 0.07 | 2.19 |
| 2.65 | 0 | 5.58 | 0.43 | 7.56 | 0.21 | 7.71 |
| 2.75 | 0 | 4.68 | 0.49 | 7.50 | 0.48 | 12.19 |
| 2.85 | 0 | 3.32 | 0.54 | 3.94 | 0.52 | 11.58 |
| 2.95 | 0 | 1.99 | 0.46 | 1.31 | 0.41 | 8.99 |
| 3.05 | 0.02 | 1.07 | 0.52 | 0.32 | 0.23 | 6.29 |
| 3.15 | 0.10 | 0.52 | 0.44 | 0.09 | 0.11 | 4.26 |
| 3.25 | 0.29 | 0.20 | 0.47 | 0.05 | 0.04 | 3.14 |
| 3.35 | 0.82 | 0.09 | 0.35 | 0.06 | 0.03 | 2.32 |
| 3.45 | 2.17 | 0.08 | 0.29 | 0.11 | 0.02 | 1.88 |
| 3.55 | 4.53 | 0.11 | 0.23 | 0.29 | 0.02 | 1.49 |
| 3.65 | 7.02 | 0.16 | 0.19 | 0.78 | 0.02 | 1.50 |
| 3.75 | 8.33 | 0.21 | 0.12 | 1.48 | 0.03 | 1.47 |
| 3.85 | 8.59 | 0.21 | 0.08 | 1.79 | 0.06 | 1.36 |
| 3.95 | 7.72 | 0.12 | 0.05 | 1.33 | 0.08 | 1.32 |
| 4.05 | 4.92 | 0.09 | 0.06 | 0.66 | 0.08 | 1.30 |
| 4.15 | 2.88 | 0.07 | 0.06 | 0.27 | 0.08 | 1.29 |
| 4.25 | 1.33 | 0.19 | 0.10 | 0.20 | 0.09 | 1.45 |
| 4.35 | 1.05 | 0.58 | 0.13 | 0.38 | 0.10 | 1.67 |
| 4.45 | 1.77 | 1.45 | 0.20 | 1.09 | 0.14 | 2.08 |
| 4.55 | 2.14 | 2.56 | 0.28 | 2.59 | 0.22 | 2.51 |
| 4.65 | 2.33 | 3.22 | 0.39 | 4.12 | 0.36 | 3.07 |
| 4.75 | 2.67 | 3.15 | 0.52 | 4.00 | 0.48 | 3.41 |
| 4.85 | 2.08 | 2.24 | 0.52 | 2.44 | 0.50 | 3.66 |
| 4.95 | 1.73 | 1.23 | 0.57 | 1.04 | 0.42 | 3.68 |
| 5.05 | 2.36 | 0.57 | 0.58 | 0.41 | 0.32 | 3.68 |
| 5.15 | 4.04 | 0.37 | 0.52 | 0.42 | 0.24 | 3.62 |
| 5.25 | 6.32 | 0.35 | 0.42 | 0.88 | 0.22 | 3.86 |
| 5.35 | 7.34 | 0.47 | 0.39 | 1.55 | 0.23 | 4.17 |
| 5.45 | 7.02 | 0.48 | 0.40 | 1.73 | 0.25 | 4.37 |
| 5.55 | 5.58 | 0.48 | 0.36 | 1.23 | 0.26 | 4.15 |
| 5.65 | 3.34 | 0.53 | 0.34 | 0.65 | 0.23 | 3.65 |

At 1150 K:

| r (Å) | Ge–Ge | Ge–Rh | Ge–Au | Rh–Rh | Rh–Au | Au–Au |
| --- | --- | --- | --- | --- | --- | --- |
| 2.15 | 0 | 0.02 | 0 | 0 | 0 | 0 |
| 2.25 | 0 | 0.30 | 0.01 | 0 | 0 | 0 |
| 2.35 | 0 | 1.55 | 0.06 | 0.11 | 0 | 0.02 |
| 2.45 | 0 | 3.49 | 0.15 | 1.04 | 0.01 | 0.55 |
| 2.55 | 0 | 4.89 | 0.37 | 3.82 | 0.09 | 3.07 |
| 2.65 | 0 | 4.79 | 0.39 | 6.59 | 0.25 | 7.72 |
| 2.75 | 0 | 4.13 | 0.44 | 6.52 | 0.42 | 10.78 |
| 2.85 | 0.02 | 3.08 | 0.52 | 4.13 | 0.46 | 10.52 |
| 2.95 | 0.02 | 2.07 | 0.46 | 1.91 | 0.38 | 8.46 |
| 3.05 | 0.05 | 1.38 | 0.50 | 0.67 | 0.24 | 6.21 |
| 3.15 | 0.17 | 0.75 | 0.41 | 0.23 | 0.15 | 4.56 |
| 3.25 | 0.62 | 0.40 | 0.38 | 0.10 | 0.07 | 3.42 |
| 3.35 | 1.37 | 0.21 | 0.38 | 0.08 | 0.04 | 2.47 |
| 3.45 | 2.52 | 0.13 | 0.26 | 0.17 | 0.03 | 2.10 |
| 3.55 | 4.36 | 0.15 | 0.20 | 0.36 | 0.03 | 1.73 |
| 3.65 | 5.98 | 0.15 | 0.21 | 0.79 | 0.03 | 1.62 |
| 3.75 | 7.17 | 0.20 | 0.14 | 1.27 | 0.04 | 1.47 |
| 3.85 | 7.86 | 0.17 | 0.10 | 1.53 | 0.06 | 1.49 |
| 3.95 | 6.87 | 0.15 | 0.09 | 1.26 | 0.06 | 1.42 |
| 4.05 | 5.34 | 0.11 | 0.08 | 0.82 | 0.08 | 1.43 |
| 4.15 | 3.71 | 0.16 | 0.08 | 0.44 | 0.09 | 1.44 |
| 4.25 | 2.28 | 0.31 | 0.12 | 0.34 | 0.09 | 1.50 |
| 4.35 | 1.87 | 0.77 | 0.15 | 0.53 | 0.11 | 1.76 |
| 4.45 | 1.93 | 1.48 | 0.18 | 1.22 | 0.14 | 2.07 |
| 4.55 | 1.81 | 2.21 | 0.27 | 2.44 | 0.23 | 2.42 |
| 4.65 | 2.24 | 2.77 | 0.39 | 3.46 | 0.34 | 2.87 |
| 4.75 | 2.44 | 2.65 | 0.45 | 3.55 | 0.42 | 3.19 |
| 4.85 | 2.11 | 2.18 | 0.53 | 2.58 | 0.46 | 3.43 |
| 4.95 | 2.20 | 1.50 | 0.53 | 1.43 | 0.41 | 3.54 |
| 5.05 | 2.98 | 0.94 | 0.57 | 0.73 | 0.34 | 3.54 |
| 5.15 | 3.84 | 0.57 | 0.51 | 0.59 | 0.27 | 3.66 |
| 5.25 | 5.43 | 0.50 | 0.45 | 0.92 | 0.24 | 3.82 |
| 5.35 | 6.12 | 0.47 | 0.42 | 1.36 | 0.24 | 4.09 |
| 5.45 | 6.10 | 0.50 | 0.39 | 1.52 | 0.25 | 4.16 |
| 5.55 | 5.37 | 0.54 | 0.33 | 1.23 | 0.25 | 4.13 |
| 5.65 | 3.98 | 0.62 | 0.35 | 0.85 | 0.23 | 3.64 |

At 1425 K:

| r (Å) | Ge–Ge | Ge–Rh | Ge–Au | Rh–Rh | Rh–Au | Au–Au |
| --- | --- | --- | --- | --- | --- | --- |
| 2.05 | 0 | 0.01 | 0 | 0 | 0 | 0 |
| 2.15 | 0 | 0.10 | 0.01 | 0 | 0 | 0 |
| 2.25 | 0 | 0.70 | 0.02 | 0.01 | 0 | 0 |
| 2.35 | 0 | 2.18 | 0.08 | 0.25 | 0 | 0.11 |
| 2.45 | 0 | 3.82 | 0.27 | 1.41 | 0.04 | 1.03 |
| 2.55 | 0.08 | 4.53 | 0.38 | 3.93 | 0.15 | 4.16 |
| 2.65 | 0.21 | 4.20 | 0.30 | 5.96 | 0.30 | 7.81 |
| 2.75 | 0.27 | 3.46 | 0.33 | 5.81 | 0.44 | 9.23 |
| 2.85 | 0.46 | 2.75 | 0.33 | 4.08 | 0.39 | 8.56 |
| 2.95 | 0.88 | 2.03 | 0.30 | 2.22 | 0.34 | 7.02 |
| 3.05 | 1.07 | 1.35 | 0.21 | 1.05 | 0.24 | 5.25 |
| 3.15 | 1.12 | 0.91 | 0.21 | 0.46 | 0.18 | 4.13 |
| 3.25 | 1.55 | 0.62 | 0.22 | 0.22 | 0.11 | 3.16 |
| 3.35 | 2.00 | 0.38 | 0.20 | 0.17 | 0.09 | 2.65 |
| 3.45 | 2.56 | 0.30 | 0.19 | 0.24 | 0.07 | 2.26 |
| 3.55 | 4.01 | 0.25 | 0.18 | 0.44 | 0.05 | 2.07 |
| 3.65 | 4.51 | 0.24 | 0.17 | 0.78 | 0.05 | 1.76 |
| 3.75 | 5.79 | 0.25 | 0.21 | 1.15 | 0.06 | 1.66 |
| 3.85 | 6.29 | 0.21 | 0.18 | 1.30 | 0.07 | 1.71 |
| 3.95 | 6.21 | 0.22 | 0.17 | 1.19 | 0.08 | 1.72 |
| 4.05 | 5.06 | 0.23 | 0.22 | 0.86 | 0.09 | 1.79 |
| 4.15 | 4.29 | 0.33 | 0.22 | 0.59 | 0.09 | 1.78 |
| 4.25 | 3.51 | 0.51 | 0.24 | 0.51 | 0.10 | 1.96 |
| 4.35 | 2.59 | 0.89 | 0.27 | 0.72 | 0.14 | 2.02 |
| 4.45 | 2.81 | 1.35 | 0.27 | 1.38 | 0.17 | 2.28 |
| 4.55 | 2.78 | 1.85 | 0.29 | 2.29 | 0.23 | 2.46 |
| 4.65 | 2.62 | 2.24 | 0.34 | 3.05 | 0.29 | 2.76 |
| 4.75 | 2.62 | 2.28 | 0.33 | 3.17 | 0.34 | 2.93 |
| 4.85 | 2.51 | 1.95 | 0.37 | 2.56 | 0.36 | 3.10 |
| 4.95 | 2.86 | 1.61 | 0.38 | 1.66 | 0.35 | 3.27 |
| 5.05 | 3.01 | 1.19 | 0.38 | 1.04 | 0.33 | 3.35 |
| 5.15 | 3.77 | 0.92 | 0.39 | 0.83 | 0.29 | 3.48 |
| 5.25 | 4.32 | 0.75 | 0.38 | 0.99 | 0.27 | 3.52 |
| 5.35 | 4.82 | 0.72 | 0.37 | 1.27 | 0.26 | 3.49 |
| 5.45 | 4.81 | 0.68 | 0.35 | 1.36 | 0.25 | 3.39 |
| 5.55 | 4.55 | 0.68 | 0.30 | 1.23 | 0.24 | 3.26 |
| 5.65 | 3.29 | 0.75 | 0.32 | 0.97 | 0.23 | 3.06 |

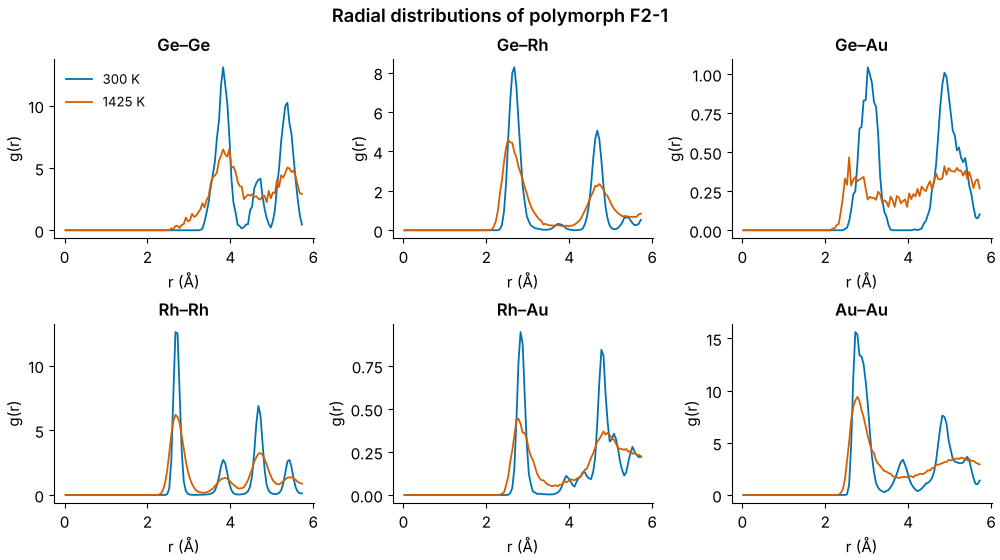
The radial distribution of each pair of elements in polymorph F2-1, at 300 and 1425 K.

The number of neighbours is the integral of 4πr²ρ g(r) out to the minimum after the first peak, on the finer steps. A peak under 0.8 doesn't count, and a pair is left out unless g(r), smoothed, then falls to under 1 and under 0.6 of the peak within the range gathered.

| T (K) | Pair | Peak (Å) | Height | Minimum (Å) | Of the second round the first | Of the first round the second |
| --- | --- | --- | --- | --- | --- | --- |
| 300 | Ge–Ge | 3.83 | 13.1 | 4.30 | 4.98 | 4.98 |
| 575 | Ge–Ge | 3.83 | 10.5 | 4.35 | 5.01 | 5.01 |
| 300 | Ge–Rh | 2.68 | 8.3 | 4.15 | 11.75 | 1.47 |
| 575 | Ge–Rh | 2.68 | 6.6 | 4.15 | 11.75 | 1.47 |
| 850 | Ge–Rh | 2.68 | 5.6 | 4.15 | 11.76 | 1.47 |
| 1150 | Ge–Rh | 2.62 | 5.0 | 4.05 | 11.66 | 1.46 |
| 1425 | Ge–Rh | 2.53 | 4.6 | 3.90 | 11.45 | 1.43 |
| 300 | Ge–Au | 3.03 | 1.0 | 3.75 | 1.00 | 0.33 |
| 300 | Rh–Rh | 2.68 | 12.6 | 3.20 | 10.26 | 10.26 |
| 575 | Rh–Rh | 2.68 | 9.8 | 3.25 | 10.27 | 10.27 |
| 850 | Rh–Rh | 2.68 | 8.3 | 3.30 | 10.29 | 10.29 |
| 1150 | Rh–Rh | 2.68 | 7.0 | 3.35 | 10.33 | 10.33 |
| 1425 | Rh–Rh | 2.68 | 6.2 | 3.35 | 10.28 | 10.28 |
| 300 | Au–Au | 2.73 | 15.6 | 3.45 | 10.70 | 10.70 |
| 575 | Au–Au | 2.83 | 14.2 | 3.50 | 10.73 | 10.73 |

### Vibrational spectra

Each element's spectrum is the power of the Fourier transform of its velocities, in overlapping windows of 4 ps, with the frequencies corrected for the time step. For comparison the 1296 harmonic modes of the same box were found at 0 K by finite displacements, up to 8.0 THz, and 8 of them are imaginary, down to 0.85i THz. Those are counted as real here. The difference between the two is from expansion and anharmonic motion.

The spectrum of Ge in 1/THz, smoothed by a Gaussian of σ = 0.15 THz, up to 9.1 THz and without the empty rows:

| THz | Harmonic | 300 K | 575 K | 850 K | 1150 K | 1425 K |
| --- | --- | --- | --- | --- | --- | --- |
| 0.12 | 0.005 | 0.002 | 0.002 | 0.003 | 0.003 | 0.006 |
| 0.38 | 0.007 | 0.005 | 0.005 | 0.008 | 0.007 | 0.012 |
| 0.62 | 0.010 | 0.010 | 0.010 | 0.012 | 0.012 | 0.023 |
| 0.88 | 0.012 | 0.015 | 0.017 | 0.017 | 0.019 | 0.035 |
| 1.12 | 0.010 | 0.019 | 0.023 | 0.025 | 0.028 | 0.046 |
| 1.38 | 0.018 | 0.024 | 0.030 | 0.035 | 0.040 | 0.059 |
| 1.62 | 0.018 | 0.032 | 0.039 | 0.048 | 0.053 | 0.075 |
| 1.88 | 0.026 | 0.042 | 0.049 | 0.062 | 0.068 | 0.090 |
| 2.12 | 0.044 | 0.051 | 0.061 | 0.075 | 0.087 | 0.104 |
| 2.38 | 0.043 | 0.063 | 0.076 | 0.091 | 0.106 | 0.120 |
| 2.62 | 0.059 | 0.080 | 0.098 | 0.118 | 0.130 | 0.139 |
| 2.88 | 0.092 | 0.118 | 0.130 | 0.156 | 0.168 | 0.168 |
| 3.12 | 0.185 | 0.193 | 0.182 | 0.204 | 0.208 | 0.202 |
| 3.38 | 0.286 | 0.299 | 0.252 | 0.265 | 0.236 | 0.217 |
| 3.62 | 0.416 | 0.372 | 0.300 | 0.299 | 0.245 | 0.208 |
| 3.88 | 0.378 | 0.348 | 0.306 | 0.275 | 0.241 | 0.188 |
| 4.12 | 0.413 | 0.294 | 0.291 | 0.240 | 0.219 | 0.172 |
| 4.38 | 0.380 | 0.269 | 0.269 | 0.221 | 0.196 | 0.157 |
| 4.62 | 0.361 | 0.250 | 0.237 | 0.205 | 0.183 | 0.146 |
| 4.88 | 0.288 | 0.230 | 0.207 | 0.193 | 0.173 | 0.140 |
| 5.12 | 0.263 | 0.205 | 0.187 | 0.173 | 0.159 | 0.138 |
| 5.38 | 0.191 | 0.173 | 0.165 | 0.152 | 0.147 | 0.137 |
| 5.62 | 0.103 | 0.143 | 0.146 | 0.142 | 0.141 | 0.132 |
| 5.88 | 0.062 | 0.124 | 0.135 | 0.137 | 0.139 | 0.132 |
| 6.12 | 0.083 | 0.119 | 0.131 | 0.133 | 0.139 | 0.132 |
| 6.38 | 0.066 | 0.116 | 0.129 | 0.128 | 0.137 | 0.130 |
| 6.62 | 0.076 | 0.104 | 0.118 | 0.119 | 0.126 | 0.127 |
| 6.88 | 0.059 | 0.085 | 0.098 | 0.101 | 0.109 | 0.119 |
| 7.12 | 0.026 | 0.065 | 0.077 | 0.078 | 0.091 | 0.104 |
| 7.38 | 0.013 | 0.047 | 0.057 | 0.059 | 0.074 | 0.088 |
| 7.62 | 0.004 | 0.030 | 0.040 | 0.044 | 0.058 | 0.072 |
| 7.88 | 0.001 | 0.018 | 0.027 | 0.035 | 0.044 | 0.059 |
| 8.12 | 0.000 | 0.011 | 0.020 | 0.027 | 0.034 | 0.050 |
| 8.38 | 0.000 | 0.008 | 0.014 | 0.021 | 0.027 | 0.043 |
| 8.62 | 0.000 | 0.006 | 0.011 | 0.016 | 0.022 | 0.036 |
| 8.88 | 0.000 | 0.004 | 0.009 | 0.012 | 0.018 | 0.028 |
| 9.12 | 0.000 | 0.004 | 0.007 | 0.010 | 0.015 | 0.022 |

The spectrum of Rh in 1/THz, smoothed by a Gaussian of σ = 0.15 THz, up to 9.1 THz and without the empty rows:

| THz | Harmonic | 300 K | 575 K | 850 K | 1150 K | 1425 K |
| --- | --- | --- | --- | --- | --- | --- |
| 0.12 | 0.010 | 0.003 | 0.003 | 0.004 | 0.003 | 0.005 |
| 0.38 | 0.013 | 0.008 | 0.007 | 0.008 | 0.008 | 0.010 |
| 0.62 | 0.016 | 0.014 | 0.014 | 0.014 | 0.015 | 0.018 |
| 0.88 | 0.020 | 0.021 | 0.022 | 0.021 | 0.023 | 0.026 |
| 1.12 | 0.016 | 0.026 | 0.029 | 0.028 | 0.031 | 0.034 |
| 1.38 | 0.036 | 0.030 | 0.033 | 0.034 | 0.038 | 0.041 |
| 1.62 | 0.032 | 0.032 | 0.035 | 0.039 | 0.042 | 0.047 |
| 1.88 | 0.028 | 0.035 | 0.037 | 0.044 | 0.047 | 0.056 |
| 2.12 | 0.038 | 0.040 | 0.041 | 0.051 | 0.058 | 0.070 |
| 2.38 | 0.044 | 0.050 | 0.050 | 0.063 | 0.074 | 0.091 |
| 2.62 | 0.056 | 0.065 | 0.069 | 0.085 | 0.100 | 0.117 |
| 2.88 | 0.071 | 0.090 | 0.097 | 0.118 | 0.129 | 0.134 |
| 3.12 | 0.109 | 0.124 | 0.126 | 0.141 | 0.138 | 0.141 |
| 3.38 | 0.137 | 0.144 | 0.135 | 0.141 | 0.136 | 0.150 |
| 3.62 | 0.131 | 0.143 | 0.128 | 0.142 | 0.153 | 0.175 |
| 3.88 | 0.119 | 0.151 | 0.144 | 0.168 | 0.195 | 0.224 |
| 4.12 | 0.163 | 0.197 | 0.205 | 0.224 | 0.255 | 0.281 |
| 4.38 | 0.228 | 0.278 | 0.293 | 0.291 | 0.294 | 0.283 |
| 4.62 | 0.318 | 0.339 | 0.325 | 0.300 | 0.272 | 0.241 |
| 4.88 | 0.342 | 0.312 | 0.279 | 0.264 | 0.233 | 0.206 |
| 5.12 | 0.270 | 0.238 | 0.232 | 0.229 | 0.205 | 0.179 |
| 5.38 | 0.228 | 0.188 | 0.204 | 0.195 | 0.182 | 0.167 |
| 5.62 | 0.201 | 0.177 | 0.182 | 0.174 | 0.170 | 0.168 |
| 5.88 | 0.187 | 0.181 | 0.172 | 0.171 | 0.174 | 0.177 |
| 6.12 | 0.188 | 0.197 | 0.190 | 0.193 | 0.193 | 0.188 |
| 6.38 | 0.223 | 0.232 | 0.232 | 0.217 | 0.200 | 0.176 |
| 6.62 | 0.290 | 0.234 | 0.233 | 0.194 | 0.170 | 0.140 |
| 6.88 | 0.248 | 0.172 | 0.172 | 0.134 | 0.120 | 0.101 |
| 7.12 | 0.106 | 0.098 | 0.097 | 0.082 | 0.079 | 0.071 |
| 7.38 | 0.057 | 0.056 | 0.054 | 0.052 | 0.055 | 0.051 |
| 7.62 | 0.032 | 0.037 | 0.038 | 0.037 | 0.040 | 0.039 |
| 7.88 | 0.023 | 0.025 | 0.028 | 0.027 | 0.030 | 0.029 |
| 8.12 | 0.015 | 0.015 | 0.019 | 0.019 | 0.022 | 0.024 |
| 8.38 | 0.001 | 0.008 | 0.012 | 0.014 | 0.017 | 0.019 |
| 8.62 | 0.000 | 0.005 | 0.008 | 0.011 | 0.014 | 0.016 |
| 8.88 | 0.000 | 0.004 | 0.007 | 0.009 | 0.011 | 0.013 |
| 9.12 | 0.000 | 0.003 | 0.006 | 0.008 | 0.010 | 0.011 |

The spectrum of Au in 1/THz, smoothed by a Gaussian of σ = 0.15 THz, up to 9.1 THz and without the empty rows:

| THz | Harmonic | 300 K | 575 K | 850 K | 1150 K | 1425 K |
| --- | --- | --- | --- | --- | --- | --- |
| 0.12 | 0.014 | 0.020 | 0.013 | 0.031 | 0.035 | 0.114 |
| 0.38 | 0.044 | 0.051 | 0.030 | 0.057 | 0.073 | 0.141 |
| 0.62 | 0.074 | 0.084 | 0.068 | 0.099 | 0.128 | 0.173 |
| 0.88 | 0.096 | 0.103 | 0.127 | 0.155 | 0.174 | 0.204 |
| 1.12 | 0.106 | 0.113 | 0.184 | 0.205 | 0.204 | 0.220 |
| 1.38 | 0.129 | 0.136 | 0.225 | 0.230 | 0.230 | 0.228 |
| 1.62 | 0.156 | 0.185 | 0.248 | 0.243 | 0.243 | 0.232 |
| 1.88 | 0.212 | 0.247 | 0.262 | 0.255 | 0.250 | 0.230 |
| 2.12 | 0.293 | 0.319 | 0.280 | 0.263 | 0.261 | 0.226 |
| 2.38 | 0.426 | 0.373 | 0.297 | 0.271 | 0.265 | 0.219 |
| 2.62 | 0.411 | 0.342 | 0.290 | 0.262 | 0.246 | 0.210 |
| 2.88 | 0.259 | 0.241 | 0.257 | 0.230 | 0.214 | 0.201 |
| 3.12 | 0.146 | 0.157 | 0.216 | 0.199 | 0.195 | 0.190 |
| 3.38 | 0.091 | 0.131 | 0.184 | 0.184 | 0.185 | 0.180 |
| 3.62 | 0.111 | 0.151 | 0.169 | 0.185 | 0.186 | 0.171 |
| 3.88 | 0.167 | 0.171 | 0.183 | 0.196 | 0.195 | 0.163 |
| 4.12 | 0.153 | 0.199 | 0.211 | 0.200 | 0.191 | 0.152 |
| 4.38 | 0.236 | 0.245 | 0.208 | 0.185 | 0.168 | 0.133 |
| 4.62 | 0.332 | 0.239 | 0.166 | 0.153 | 0.134 | 0.112 |
| 4.88 | 0.188 | 0.189 | 0.119 | 0.110 | 0.099 | 0.092 |
| 5.12 | 0.186 | 0.129 | 0.081 | 0.074 | 0.073 | 0.074 |
| 5.38 | 0.094 | 0.066 | 0.052 | 0.050 | 0.055 | 0.058 |
| 5.62 | 0.041 | 0.032 | 0.034 | 0.035 | 0.041 | 0.045 |
| 5.88 | 0.018 | 0.018 | 0.021 | 0.025 | 0.029 | 0.035 |
| 6.12 | 0.004 | 0.012 | 0.014 | 0.018 | 0.022 | 0.027 |
| 6.38 | 0.002 | 0.009 | 0.012 | 0.015 | 0.018 | 0.021 |
| 6.62 | 0.002 | 0.007 | 0.010 | 0.011 | 0.014 | 0.016 |
| 6.88 | 0.002 | 0.006 | 0.007 | 0.009 | 0.011 | 0.013 |
| 7.12 | 0.001 | 0.004 | 0.005 | 0.007 | 0.008 | 0.010 |
| 7.38 | 0.000 | 0.003 | 0.004 | 0.005 | 0.007 | 0.008 |
| 7.62 | 0.000 | 0.002 | 0.003 | 0.004 | 0.005 | 0.007 |
| 7.88 | 0.000 | 0.001 | 0.002 | 0.003 | 0.004 | 0.005 |
| 8.12 | 0.000 | 0.001 | 0.002 | 0.002 | 0.003 | 0.004 |
| 8.38 | 0.000 | 0.001 | 0.001 | 0.002 | 0.003 | 0.003 |
| 8.62 | 0.000 | 0.001 | 0.001 | 0.002 | 0.002 | 0.003 |
| 8.88 | 0.000 | 0.000 | 0.001 | 0.001 | 0.002 | 0.002 |
| 9.12 | 0.000 | 0.000 | 0.001 | 0.001 | 0.001 | 0.002 |

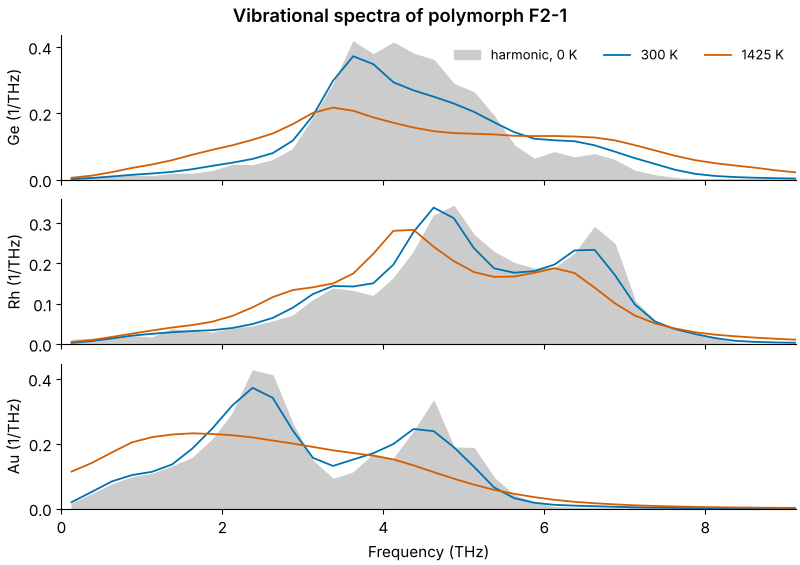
Each element's vibrational spectrum in polymorph F2-1, from its velocities at 300 and 1425 K, over the harmonic spectrum of the same box at 0 K (grey). Each curve has an area of 1.

Each element's mean frequency is the first moment of its spectrum before smoothing, from 0.2 THz to a quarter above the highest harmonic mode. Broad tails count in it, so it can rise while the peaks fall. The table has it in THz, with the error from the scatter between parts of the run, and its change from the harmonic one.

| Element | Harmonic | 300 K | 575 K | 850 K | 1150 K | 1425 K |
| --- | --- | --- | --- | --- | --- | --- |
| Ge | 4.30 | 4.46 ± 0.02 (+3.8%) | 4.55 ± 0.02 (+5.8%) | 4.53 ± 0.01 (+5.3%) | 4.61 ± 0.01 (+7.3%) | 4.64 ± 0.03 (+7.9%) |
| Rh | 5.01 | 4.93 ± 0.01 (−1.7%) | 4.94 ± 0.02 (−1.4%) | 4.83 ± 0.01 (−3.6%) | 4.78 ± 0.01 (−4.7%) | 4.67 ± 0.01 (−6.9%) |
| Au | 3.09 | 3.03 ± 0.02 (−1.7%) | 2.90 ± 0.01 (−5.9%) | 2.85 ± 0.02 (−7.6%) | 2.82 ± 0.01 (−8.5%) | 2.71 ± 0.01 (−12.2%) |

## The melt of GeRh8Au3

Classical molecular dynamics of the melt in a learned interatomic potential, with diffusion from mean squared displacements and viscosity from the Green–Kubo relation. A melt has no memory of a polymorph, so this holds for the composition. The box holds 432 atoms for 82 ps, so the melt cannot part into two liquids or lose a gas as a real one might, and diffusion in so small a box is somewhat too slow. The nuclei are classical, and the potential has no explicit electrons.

A box of 432 atoms was melted at 2349 K and drawn out into a cube. Copies were run at 1.05, 1.2 and 1.35 times 1560 K, a working value that was set from the runs on polymorph F2-1 and is not a melting point. Each settled for 12 ps and was measured for 20 ps at zero pressure, and then ran for 50 ps at its mean volume with a weak thermostat. The time step was 3 fs.

A run is left out if it swelled to over 2.5 times the volume of the crystal at rest, as when something boils off, or if its volume drifted steadily by over 6% from the first three tenths of the measured stretch to the last three. So is any run hotter than one that swelled.

| T (K) | Volume over the crystal's | Drift (%) | Kept |
| --- | --- | --- | --- |
| 1640 | 1.12 ± 0.01 | -0.7 | yes |
| 1870 | 1.14 ± 0.01 | -0.3 | yes |
| 2110 | 1.16 ± 0.01 | 0.0 | yes |

### Density and heat capacity

The enthalpy is measured from the crystal at rest, whose volume is 14.53 Å³ per atom. Errors are from five blocks, and are doubled, since a melt's blocks are correlated. The density is 1.66054 × 123.898/V, where 123.898 is the mean atomic mass.

| T set (K) | T found (K) | Enthalpy (meV/atom) | V (Å³/atom) | Density (g/cm³) |
| --- | --- | --- | --- | --- |
| 1640 | 1622 | 669.5 ± 15.7 | 16.27 ± 0.07 | 12.642 ± 0.051 |
| 1870 | 1867 | 755.9 ± 6.7 | 16.54 ± 0.03 | 12.436 ± 0.020 |
| 2110 | 2096 | 850.0 ± 17.6 | 16.83 ± 0.07 | 12.227 ± 0.048 |

A melt that is still settling, or boiling, shows a drift. These are successive tenths of each measured stretch, as the enthalpy and V.

| Tenth | 1640 K | 1870 K | 2110 K |
| --- | --- | --- | --- |
| 1 | 683.7, 16.36 | 751.9, 16.49 | 833.8, 16.78 |
| 2 | 693.1, 16.39 | 772.4, 16.67 | 824.6, 16.71 |
| 3 | 669.9, 16.28 | 757.5, 16.56 | 845.8, 16.84 |
| 4 | 664.0, 16.24 | 742.0, 16.51 | 870.6, 16.94 |
| 5 | 675.3, 16.27 | 746.4, 16.56 | 863.9, 16.89 |
| 6 | 690.5, 16.33 | 752.5, 16.54 | 883.5, 16.92 |
| 7 | 642.8, 16.18 | 767.1, 16.55 | 871.7, 16.90 |
| 8 | 644.3, 16.17 | 764.3, 16.57 | 845.9, 16.79 |
| 9 | 656.3, 16.23 | 758.7, 16.52 | 822.6, 16.73 |
| 10 | 674.8, 16.28 | 745.9, 16.48 | 837.3, 16.78 |

A straight line's slope is Σ (T − T̄) y / Σ (T − T̄)², with the temperatures found, and its error is from the points' errors or their scatter, whichever is larger. With y = ln V the expansion is 7.92/112381 = 70 ± 12 × 10⁻⁶/K, and with y the enthalpy the heat capacity is 42762/112381 = 0.3805 meV/K per atom, or 4.42 ± 0.58 k.

### Structure

g(r) is the density of one element's atoms at a distance r from another's, over their mean density. It was gathered in steps of 0.05 Å, and is printed in steps of 0.1 Å from the first that isn't empty.

At 1640 K:

| r (Å) | Ge–Ge | Ge–Rh | Ge–Au | Rh–Rh | Rh–Au | Au–Au |
| --- | --- | --- | --- | --- | --- | --- |
| 2.05 | 0 | 0.01 | 0 | 0 | 0 | 0 |
| 2.15 | 0 | 0.32 | 0 | 0.01 | 0 | 0 |
| 2.25 | 0 | 1.60 | 0.12 | 0.15 | 0 | 0 |
| 2.35 | 0 | 3.21 | 0.34 | 0.79 | 0.08 | 0.11 |
| 2.45 | 0.03 | 3.93 | 0.84 | 2.02 | 0.42 | 0.91 |
| 2.55 | 0.12 | 3.64 | 1.03 | 3.25 | 1.12 | 2.84 |
| 2.65 | 0.28 | 2.77 | 1.07 | 3.61 | 1.70 | 4.81 |
| 2.75 | 0.36 | 2.08 | 1.11 | 3.22 | 1.89 | 5.47 |
| 2.85 | 0.48 | 1.64 | 1.06 | 2.52 | 1.68 | 5.03 |
| 2.95 | 0.66 | 1.23 | 0.85 | 1.85 | 1.35 | 4.06 |
| 3.05 | 0.82 | 0.96 | 0.71 | 1.36 | 1.05 | 3.16 |
| 3.15 | 0.78 | 0.83 | 0.73 | 1.01 | 0.82 | 2.49 |
| 3.25 | 0.93 | 0.72 | 0.72 | 0.82 | 0.66 | 2.00 |
| 3.35 | 0.95 | 0.67 | 0.61 | 0.69 | 0.53 | 1.61 |
| 3.45 | 1.12 | 0.62 | 0.60 | 0.62 | 0.46 | 1.40 |
| 3.55 | 1.19 | 0.62 | 0.62 | 0.60 | 0.41 | 1.22 |
| 3.65 | 1.17 | 0.62 | 0.64 | 0.56 | 0.39 | 1.09 |
| 3.75 | 1.23 | 0.63 | 0.58 | 0.59 | 0.39 | 1.07 |
| 3.85 | 1.44 | 0.66 | 0.61 | 0.62 | 0.38 | 0.98 |
| 3.95 | 1.38 | 0.73 | 0.62 | 0.66 | 0.42 | 0.99 |
| 4.05 | 1.62 | 0.81 | 0.68 | 0.73 | 0.43 | 0.98 |
| 4.15 | 1.52 | 0.91 | 0.71 | 0.83 | 0.50 | 1.05 |
| 4.25 | 1.44 | 1.06 | 0.77 | 0.97 | 0.55 | 1.09 |
| 4.35 | 1.29 | 1.14 | 0.85 | 1.11 | 0.63 | 1.17 |
| 4.45 | 1.45 | 1.19 | 0.87 | 1.23 | 0.71 | 1.25 |
| 4.55 | 1.39 | 1.24 | 0.95 | 1.35 | 0.79 | 1.37 |
| 4.65 | 1.30 | 1.27 | 0.96 | 1.40 | 0.87 | 1.48 |
| 4.75 | 1.31 | 1.28 | 1.05 | 1.41 | 0.93 | 1.59 |
| 4.85 | 1.36 | 1.27 | 1.09 | 1.42 | 0.97 | 1.60 |
| 4.95 | 1.19 | 1.32 | 1.08 | 1.40 | 1.01 | 1.70 |
| 5.05 | 1.21 | 1.27 | 1.10 | 1.37 | 1.03 | 1.79 |
| 5.15 | 1.04 | 1.21 | 1.07 | 1.33 | 1.05 | 1.78 |
| 5.25 | 0.94 | 1.17 | 1.04 | 1.26 | 1.04 | 1.76 |
| 5.35 | 0.92 | 1.08 | 0.97 | 1.21 | 1.02 | 1.73 |
| 5.45 | 0.89 | 1.02 | 0.95 | 1.12 | 0.98 | 1.68 |
| 5.55 | 0.84 | 0.96 | 0.89 | 1.03 | 0.93 | 1.55 |
| 5.65 | 0.78 | 0.91 | 0.85 | 0.96 | 0.86 | 1.45 |
| 5.75 | 0.82 | 0.88 | 0.81 | 0.90 | 0.82 | 1.36 |
| 5.85 | 0.80 | 0.86 | 0.80 | 0.86 | 0.76 | 1.25 |
| 5.95 | 0.84 | 0.88 | 0.77 | 0.83 | 0.74 | 1.20 |

At 1870 K:

| r (Å) | Ge–Ge | Ge–Rh | Ge–Au | Rh–Rh | Rh–Au | Au–Au |
| --- | --- | --- | --- | --- | --- | --- |
| 2.05 | 0 | 0.02 | 0 | 0 | 0 | 0 |
| 2.15 | 0 | 0.38 | 0.01 | 0.03 | 0 | 0 |
| 2.25 | 0.01 | 1.61 | 0.14 | 0.23 | 0.01 | 0.01 |
| 2.35 | 0 | 3.16 | 0.49 | 0.90 | 0.12 | 0.14 |
| 2.45 | 0.02 | 3.71 | 0.79 | 2.07 | 0.53 | 0.93 |
| 2.55 | 0.22 | 3.50 | 1.00 | 3.03 | 1.29 | 2.73 |
| 2.65 | 0.23 | 2.76 | 1.09 | 3.28 | 1.87 | 4.26 |
| 2.75 | 0.31 | 2.10 | 1.01 | 2.92 | 2.00 | 4.78 |
| 2.85 | 0.48 | 1.61 | 0.92 | 2.32 | 1.80 | 4.46 |
| 2.95 | 0.64 | 1.27 | 0.88 | 1.77 | 1.47 | 3.47 |
| 3.05 | 0.88 | 1.07 | 0.77 | 1.32 | 1.18 | 2.77 |
| 3.15 | 0.77 | 0.89 | 0.68 | 1.01 | 0.91 | 2.34 |
| 3.25 | 0.94 | 0.76 | 0.67 | 0.84 | 0.74 | 1.90 |
| 3.35 | 0.84 | 0.72 | 0.65 | 0.72 | 0.62 | 1.48 |
| 3.45 | 0.99 | 0.68 | 0.57 | 0.65 | 0.54 | 1.34 |
| 3.55 | 0.88 | 0.66 | 0.58 | 0.62 | 0.50 | 1.18 |
| 3.65 | 1.10 | 0.67 | 0.59 | 0.60 | 0.47 | 1.01 |
| 3.75 | 1.14 | 0.70 | 0.60 | 0.62 | 0.45 | 1.01 |
| 3.85 | 1.22 | 0.72 | 0.60 | 0.62 | 0.45 | 0.96 |
| 3.95 | 1.31 | 0.79 | 0.62 | 0.67 | 0.48 | 0.95 |
| 4.05 | 1.17 | 0.84 | 0.65 | 0.75 | 0.51 | 0.96 |
| 4.15 | 1.34 | 0.97 | 0.66 | 0.83 | 0.55 | 0.98 |
| 4.25 | 1.44 | 1.03 | 0.76 | 0.93 | 0.61 | 0.99 |
| 4.35 | 1.37 | 1.13 | 0.78 | 1.04 | 0.68 | 1.09 |
| 4.45 | 1.48 | 1.19 | 0.86 | 1.15 | 0.75 | 1.16 |
| 4.55 | 1.42 | 1.23 | 0.87 | 1.25 | 0.83 | 1.22 |
| 4.65 | 1.33 | 1.28 | 0.91 | 1.30 | 0.92 | 1.37 |
| 4.75 | 1.35 | 1.32 | 0.95 | 1.34 | 0.97 | 1.42 |
| 4.85 | 1.33 | 1.33 | 1.00 | 1.33 | 1.02 | 1.54 |
| 4.95 | 1.18 | 1.29 | 0.98 | 1.34 | 1.05 | 1.58 |
| 5.05 | 1.14 | 1.28 | 1.01 | 1.33 | 1.09 | 1.58 |
| 5.15 | 1.14 | 1.25 | 0.99 | 1.29 | 1.09 | 1.60 |
| 5.25 | 1.03 | 1.18 | 0.97 | 1.24 | 1.09 | 1.65 |
| 5.35 | 1.02 | 1.11 | 0.91 | 1.17 | 1.05 | 1.61 |
| 5.45 | 0.91 | 1.05 | 0.90 | 1.10 | 1.03 | 1.56 |
| 5.55 | 0.89 | 0.99 | 0.83 | 1.03 | 0.98 | 1.44 |
| 5.65 | 0.88 | 0.94 | 0.78 | 0.96 | 0.92 | 1.36 |
| 5.75 | 0.86 | 0.90 | 0.79 | 0.90 | 0.86 | 1.26 |
| 5.85 | 0.88 | 0.90 | 0.80 | 0.87 | 0.81 | 1.20 |
| 5.95 | 0.82 | 0.89 | 0.76 | 0.85 | 0.79 | 1.13 |

At 2110 K:

| r (Å) | Ge–Ge | Ge–Rh | Ge–Au | Rh–Rh | Rh–Au | Au–Au |
| --- | --- | --- | --- | --- | --- | --- |
| 2.05 | 0 | 0.06 | 0 | 0 | 0 | 0 |
| 2.15 | 0 | 0.47 | 0.03 | 0.04 | 0 | 0 |
| 2.25 | 0.03 | 1.68 | 0.21 | 0.32 | 0.02 | 0.01 |
| 2.35 | 0.05 | 3.01 | 0.63 | 1.05 | 0.17 | 0.17 |
| 2.45 | 0.09 | 3.51 | 1.02 | 2.09 | 0.69 | 1.02 |
| 2.55 | 0.15 | 3.12 | 1.25 | 2.81 | 1.46 | 2.46 |
| 2.65 | 0.31 | 2.49 | 1.26 | 2.98 | 2.05 | 3.44 |
| 2.75 | 0.36 | 1.92 | 1.29 | 2.65 | 2.09 | 3.79 |
| 2.85 | 0.54 | 1.58 | 1.14 | 2.15 | 1.93 | 3.60 |
| 2.95 | 0.71 | 1.27 | 1.03 | 1.69 | 1.60 | 3.02 |
| 3.05 | 0.75 | 0.98 | 0.90 | 1.30 | 1.31 | 2.40 |
| 3.15 | 0.80 | 0.89 | 0.87 | 1.04 | 1.04 | 2.01 |
| 3.25 | 0.92 | 0.77 | 0.79 | 0.84 | 0.87 | 1.57 |
| 3.35 | 0.72 | 0.71 | 0.72 | 0.74 | 0.73 | 1.35 |
| 3.45 | 0.99 | 0.68 | 0.67 | 0.68 | 0.63 | 1.17 |
| 3.55 | 1.03 | 0.65 | 0.69 | 0.64 | 0.58 | 1.10 |
| 3.65 | 1.00 | 0.66 | 0.69 | 0.63 | 0.54 | 0.96 |
| 3.75 | 1.12 | 0.65 | 0.67 | 0.63 | 0.53 | 0.92 |
| 3.85 | 1.11 | 0.71 | 0.72 | 0.64 | 0.54 | 0.89 |
| 3.95 | 1.25 | 0.75 | 0.76 | 0.69 | 0.56 | 0.86 |
| 4.05 | 1.33 | 0.83 | 0.79 | 0.75 | 0.58 | 0.83 |
| 4.15 | 1.26 | 0.88 | 0.79 | 0.82 | 0.63 | 0.88 |
| 4.25 | 1.18 | 0.97 | 0.88 | 0.90 | 0.69 | 0.90 |
| 4.35 | 1.26 | 1.05 | 0.91 | 1.00 | 0.74 | 0.94 |
| 4.45 | 1.23 | 1.10 | 0.95 | 1.10 | 0.82 | 1.00 |
| 4.55 | 1.44 | 1.16 | 0.99 | 1.17 | 0.90 | 1.05 |
| 4.65 | 1.27 | 1.19 | 1.08 | 1.24 | 0.96 | 1.15 |
| 4.75 | 1.29 | 1.22 | 1.09 | 1.28 | 1.04 | 1.24 |
| 4.85 | 1.18 | 1.21 | 1.13 | 1.27 | 1.08 | 1.25 |
| 4.95 | 1.22 | 1.21 | 1.15 | 1.28 | 1.13 | 1.34 |
| 5.05 | 1.18 | 1.21 | 1.15 | 1.26 | 1.14 | 1.39 |
| 5.15 | 1.06 | 1.15 | 1.13 | 1.22 | 1.16 | 1.38 |
| 5.25 | 0.98 | 1.13 | 1.10 | 1.20 | 1.14 | 1.38 |
| 5.35 | 1.04 | 1.07 | 1.05 | 1.15 | 1.12 | 1.37 |
| 5.45 | 0.86 | 1.02 | 0.98 | 1.07 | 1.07 | 1.32 |
| 5.55 | 0.86 | 0.96 | 0.94 | 1.02 | 1.02 | 1.25 |
| 5.65 | 0.83 | 0.93 | 0.93 | 0.97 | 0.97 | 1.20 |
| 5.75 | 0.88 | 0.90 | 0.90 | 0.91 | 0.94 | 1.14 |
| 5.85 | 0.78 | 0.88 | 0.85 | 0.88 | 0.89 | 1.07 |
| 5.95 | 0.81 | 0.89 | 0.88 | 0.87 | 0.87 | 1.02 |

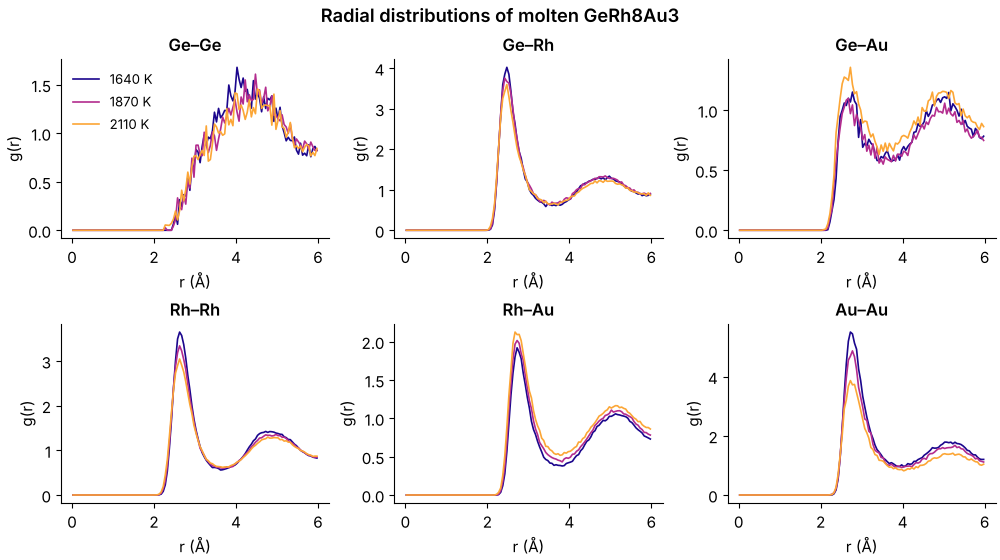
The radial distribution of each pair of elements in molten GeRh8Au3, at 1640, 1870 and 2110 K.

The number of neighbours is the integral of 4πr²ρ g(r) out to the minimum after the first peak, on the finer steps. A peak under 0.8 doesn't count, and a pair is left out unless g(r), smoothed, then falls to under 1 and under 0.6 of the peak within the range gathered.

| T (K) | Pair | Peak (Å) | Height | Minimum (Å) | Of the second round the first | Of the first round the second |
| --- | --- | --- | --- | --- | --- | --- |
| 1640 | Ge–Ge | 4.03 | 1.7 | 5.75 | 4.09 | 4.09 |
| 1640 | Ge–Rh | 2.48 | 4.0 | 3.70 | 9.76 | 1.22 |
| 1870 | Ge–Rh | 2.43 | 3.8 | 3.55 | 9.06 | 1.13 |
| 2110 | Ge–Rh | 2.48 | 3.6 | 3.70 | 9.16 | 1.14 |
| 1640 | Ge–Au | 2.78 | 1.2 | 3.80 | 2.05 | 0.68 |
| 1870 | Ge–Au | 2.68 | 1.1 | 3.55 | 1.59 | 0.53 |
| 2110 | Ge–Au | 2.73 | 1.4 | 3.45 | 1.73 | 0.58 |
| 1640 | Rh–Rh | 2.62 | 3.6 | 3.70 | 9.58 | 9.58 |
| 1870 | Rh–Rh | 2.62 | 3.3 | 3.70 | 9.15 | 9.15 |
| 2110 | Rh–Rh | 2.62 | 3.0 | 3.75 | 8.96 | 8.96 |
| 1640 | Rh–Au | 2.73 | 1.9 | 3.80 | 2.20 | 5.87 |
| 1870 | Rh–Au | 2.73 | 2.0 | 3.80 | 2.43 | 6.48 |
| 2110 | Rh–Au | 2.68 | 2.1 | 3.80 | 2.69 | 7.16 |
| 1640 | Au–Au | 2.73 | 5.5 | 3.95 | 6.81 | 6.81 |
| 1870 | Au–Au | 2.78 | 4.9 | 4.00 | 6.26 | 6.26 |
| 2110 | Au–Au | 2.73 | 3.9 | 4.05 | 5.46 | 5.46 |

### Diffusion

The mean squared displacement of Ge, in Å²:

| Time (ps) | 1640 K | 1870 K | 2110 K |
| --- | --- | --- | --- |
| 0.1 | 0.27 | 0.31 | 0.36 |
| 0.2 | 0.51 | 0.62 | 0.75 |
| 0.3 | 0.69 | 0.88 | 1.08 |
| 0.4 | 0.85 | 1.12 | 1.40 |
| 0.7 | 1.29 | 1.80 | 2.30 |
| 1.2 | 1.98 | 2.86 | 3.76 |
| 1.9 | 2.89 | 4.36 | 5.78 |
| 3.1 | 4.48 | 6.97 | 8.99 |
| 5.0 | 6.97 | 11.03 | 13.89 |
| 7.5 | 10.43 | 16.64 | 20.44 |
| 10.0 | 13.25 | 22.19 | 26.81 |
| 12.5 | 16.24 | 27.63 | 33.00 |
| 15.0 | 19.27 | 33.62 | 39.81 |
| 17.5 | 21.78 | 39.42 | 46.04 |
| 20.0 | 24.36 | 46.12 | 51.89 |

The mean squared displacement of Rh, in Å²:

| Time (ps) | 1640 K | 1870 K | 2110 K |
| --- | --- | --- | --- |
| 0.1 | 0.22 | 0.25 | 0.29 |
| 0.2 | 0.39 | 0.47 | 0.57 |
| 0.3 | 0.52 | 0.66 | 0.82 |
| 0.4 | 0.64 | 0.84 | 1.06 |
| 0.7 | 0.98 | 1.35 | 1.77 |
| 1.2 | 1.52 | 2.18 | 2.95 |
| 1.9 | 2.23 | 3.33 | 4.62 |
| 3.1 | 3.45 | 5.26 | 7.45 |
| 5.0 | 5.29 | 8.29 | 11.84 |
| 7.5 | 7.70 | 12.51 | 17.76 |
| 10.0 | 9.90 | 16.57 | 23.36 |
| 12.5 | 12.05 | 20.55 | 28.77 |
| 15.0 | 14.28 | 24.69 | 34.37 |
| 17.5 | 16.60 | 28.75 | 39.64 |
| 20.0 | 18.73 | 32.65 | 45.45 |

The mean squared displacement of Au, in Å²:

| Time (ps) | 1640 K | 1870 K | 2110 K |
| --- | --- | --- | --- |
| 0.1 | 0.15 | 0.17 | 0.19 |
| 0.2 | 0.37 | 0.42 | 0.49 |
| 0.3 | 0.54 | 0.64 | 0.76 |
| 0.4 | 0.70 | 0.84 | 1.02 |
| 0.7 | 1.10 | 1.40 | 1.76 |
| 1.2 | 1.74 | 2.30 | 2.97 |
| 1.9 | 2.62 | 3.57 | 4.63 |
| 3.1 | 4.11 | 5.62 | 7.47 |
| 5.0 | 6.45 | 8.90 | 11.92 |
| 7.5 | 9.45 | 13.41 | 18.19 |
| 10.0 | 12.20 | 17.95 | 24.36 |
| 12.5 | 14.99 | 22.29 | 30.46 |
| 15.0 | 17.83 | 26.71 | 36.56 |
| 17.5 | 20.82 | 30.91 | 42.30 |
| 20.0 | 24.14 | 35.41 | 49.03 |

D is a sixth of the slope between a tenth and four tenths of the run, with an error from resampling the atoms. The table has it in 10⁻⁵ cm²/s, which is a tenth of an Å²/ps.

| Element | 1640 K | 1870 K | 2110 K |
| --- | --- | --- | --- |
| Ge | 1.92 ± 0.19 | 3.85 ± 0.44 | 4.23 ± 0.39 |
| Rh | 1.48 ± 0.06 | 2.70 ± 0.10 | 3.70 ± 0.13 |
| Au | 1.93 ± 0.13 | 2.93 ± 0.16 | 4.08 ± 0.24 |

### Viscosity

The viscosity is V/kT times the integral of a shear stress's correlation with itself. Five independent shear stresses were followed, each in two halves of the run, and the error is the standard error of those ten. The table has the integral in mPa s against its upper limit.

| Limit (ps) | 1640 K | 1870 K | 2110 K |
| --- | --- | --- | --- |
| 0.2 | 4.49 ± 0.27 | 3.74 ± 0.19 | 2.88 ± 0.13 |
| 0.4 | 5.81 ± 0.46 | 4.53 ± 0.19 | 3.03 ± 0.23 |
| 0.6 | 6.65 ± 0.66 | 5.03 ± 0.21 | 2.98 ± 0.33 |
| 0.8 | 6.95 ± 0.83 | 5.18 ± 0.22 | 3.02 ± 0.34 |
| 1.0 | 7.27 ± 0.97 | 5.27 ± 0.34 | 2.93 ± 0.32 |
| 1.2 | 7.45 ± 1.08 | 5.35 ± 0.46 | 2.95 ± 0.29 |
| 1.4 | 7.43 ± 1.15 | 5.23 ± 0.54 | 2.97 ± 0.32 |
| 1.6 | 7.77 ± 1.13 | 5.24 ± 0.62 | 2.87 ± 0.35 |
| 1.8 | 8.29 ± 1.12 | 5.31 ± 0.67 | 2.72 ± 0.40 |
| 2.0 | 8.68 ± 1.22 | 5.46 ± 0.68 | 2.69 ± 0.43 |
| 2.2 | 9.12 ± 1.27 | 5.64 ± 0.74 | 2.76 ± 0.42 |
| 2.4 | 9.43 ± 1.40 | 5.69 ± 0.77 | 2.92 ± 0.44 |
| 2.6 | 9.48 ± 1.54 | 5.72 ± 0.86 | 3.05 ± 0.45 |
| 2.8 | 9.59 ± 1.64 | 5.63 ± 0.94 | 3.06 ± 0.45 |
| 3.0 | 9.86 ± 1.74 | 5.51 ± 0.90 | 2.94 ± 0.48 |
| 3.2 | 9.97 ± 1.83 | 5.49 ± 0.92 | 2.92 ± 0.57 |
| 3.4 | 10.05 ± 1.88 | 5.74 ± 0.99 | 3.02 ± 0.48 |
| 3.6 | 10.29 ± 1.98 | 5.64 ± 1.01 | 3.05 ± 0.39 |
| 3.8 | 10.75 ± 2.26 | 5.32 ± 1.05 | 3.27 ± 0.31 |
| 4.0 | 11.02 ± 2.43 | 5.10 ± 0.99 | 3.22 ± 0.38 |

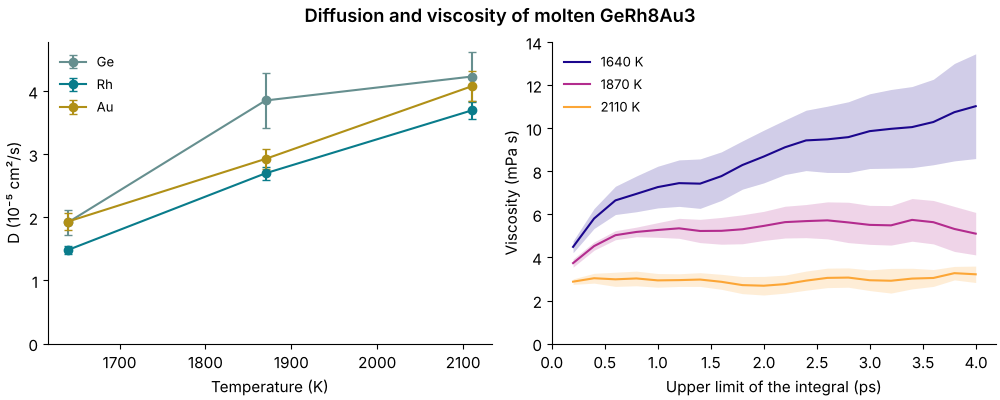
Each element's diffusion coefficient in molten GeRh8Au3 against temperature (left), and the Green–Kubo integral of its shear stress with its standard error (right). Its noise grows with the limit, so a viscosity is read from the first stretch that rises by under 15%, if there is one, and leaves out any later drift.

Noise grows with the limit, so the value taken is the mean over the first stretch, from 0.6, 1, 1.4 or 2 ps to twice that, in which the integral rises by under 15%. Half that stretch's change is added to its error in quadrature. Failing such a stretch the last is used, and gives only a lower limit if the rise is larger than the error. At 1640 K it is 7.08 ± 0.97 mPa s, from 0.6 to 1.2 ps. At 1870 K it is 5.21 ± 0.35 mPa s, from 0.6 to 1.2 ps. At 2110 K it is 2.97 ± 0.32 mPa s, from 0.6 to 1.2 ps.

## Surface energies, cleavage and equilibrium shape of GeRh₈Au₃, polymorph F2-1

### Set-up

The slabs are cut from polymorph F2-1, as DFT relaxed it. Miller indices refer to the conventional Cm cell with a = 94.260, b = 3.849 and c = 3.849 Å, α = 90.0°, β = 92.3° and γ = 90.0°.

A face's energy γ is what it costs to make a unit of its area, found from a slab with two faces: γ = (E_slab − N e_crystal)/2A, where the slab has N atoms and A is the area of one side. It sets which faces a crystal shows, where it cleaves, and how much small particles or thin films pay for their surface.

The many faces and cuts are ranked first in PET-MAD, an open machine-learned potential trained on r²SCAN, with the D3 dispersion correction added. D3 alone treats Rh as Ag. The faces tried are the lattice's densest planes and those whose planes of atoms lie furthest apart. Each is cut between every two planes of atoms, through a plane whose atoms can be shared between the two sides, and along the path that breaks the weakest bonds, which needn't be flat. Every slab has the crystal's own composition. The lowest cuts are relaxed with their middle held, first in their own symmetry and then after a random shake of 0.1 Å.

### The ranking in PET-MAD

| Face | Spacing of lattice planes (Å) | Widest empty space between planes of atoms (Å) | Faces of its kind, with their opposites |
| --- | --- | --- | --- |
| (100) | 47.09 | 2.21 | 2 |
| (110) | 3.85 | 0.10 | 4 |
| (001) | 3.85 | 0.10 | 2 |
| (2 0 −1) | 3.85 | 0.10 | 2 |
| (310) | 3.82 | 0.14 | 4 |
| (201) | 3.82 | 0.13 | 2 |
| (4 0 −1) | 3.82 | 0.16 | 2 |
| (510) | 3.77 | 0.33 | 4 |
| (401) | 3.77 | 0.33 | 2 |
| (6 0 −1) | 3.77 | 0.33 | 2 |
| (010) | 1.93 | 1.93 | 2 |
| (1 0 −1) | 1.92 | 1.90 | 2 |
| (1 1 −1) | 2.72 | 1.34 | 4 |
| (25 1 −1) | 2.24 | 1.23 | 4 |

(010), (1 0 −1) and (25 1 −1) gave no usable slab, being too large or rejected as below.

For the cuts that were relaxed the program returned the following, with energies in J/m². Each relaxation has at most 90 steps, and a shake is kept only if it gains over 0.02 J/m² and 4%. A result is rejected if an atom moves over 3 Å, atoms come too close, the slab swells by 2.4 Å or its surface energy falls below −0.03 J/m², which may also drop a real reconstruction. Broken bonds are counted for one surface cell, whose area is given. A bond's cutoff is put in the widest gap among that pair's distances in the crystal, between 1.15 and 1.4 times the shortest, which gives 3.47 Å for Au–Au, 3.88 Å for Au–Ge, 3.58 Å for Au–Rh, 3.28 Å for Ge–Rh and 3.37 Å for Rh–Rh.

| Face | Atoms | Area (Å²) | Like sides | Broken bonds | Largest move (Å) | As cut | Relaxed | Shaken |
| --- | --- | --- | --- | --- | --- | --- | --- | --- |
| (100) | 48 | 14.8 | no | 8 Au–Au | 0.19 | 1.227 | 1.194 | 1.194 |
| (100) | 48 | 14.8 | no | 8 Au–Au | 0.16 | 1.231 | 1.198 | 1.199 |
| (100) | 48 | 14.8 | no | 8 Au–Au | 0.16 | 1.253 | 1.222 | 1.222 |
| (100) | 48 | 14.8 | no | 8 Au–Au | 0.16 | 1.293 | 1.261 | 1.261 |
| (001) | 144 | 181.4 | no | 3 Au–Rh, 3 Au–Ge, 22 Au–Au, 55 Rh–Rh, 15 Ge–Rh | 0.61 | 2.547 | 2.391 | 2.391 |
| (2 0 −1) | 144 | 181.4 | no | 15 Ge–Rh, 3 Au–Ge, 55 Rh–Rh, 3 Au–Rh, 22 Au–Au | 0.60 | 2.547 | 2.391 | 2.391 |
| (110) | 144 | 181.4 | no | 22 Au–Au, 3 Au–Rh, 3 Au–Ge, 55 Rh–Rh, 15 Ge–Rh | 0.62 | 2.548 | 2.393 | 2.393 |
| (1 1 −1) | 192 | 256.3 | no | 32 Au–Au, 82 Rh–Rh, 22 Ge–Rh, 6 Au–Rh, 2 Au–Ge | 1.22 | 2.574 | 2.394 | 2.394 |
| (1 1 −1) | 192 | 256.3 | no | 82 Rh–Rh, 22 Ge–Rh, 6 Au–Rh, 2 Au–Ge, 32 Au–Au | 0.34 | 2.561 | 2.395 | 2.393 |
| (1 1 −1) | 192 | 256.3 | no | 32 Au–Au, 22 Ge–Rh, 82 Rh–Rh, 6 Au–Rh, 2 Au–Ge | 1.25 | 2.575 | 2.395 | 2.395 |
| (2 0 −1) | 144 | 181.4 | no | 24 Au–Au, 3 Au–Rh, 1 Au–Ge, 55 Rh–Rh, 15 Ge–Rh | 0.48 | 2.563 | 2.408 | 2.408 |
| (001) | 144 | 181.4 | no | 24 Au–Au, 3 Au–Rh, 55 Rh–Rh, 15 Ge–Rh, 1 Au–Ge | 0.48 | 2.564 | 2.411 | 2.411 |
| (110) | 144 | 181.4 | no | 24 Au–Au, 3 Au–Rh, 55 Rh–Rh, 15 Ge–Rh, 1 Au–Ge | 0.37 | 2.566 | 2.415 | 2.415 |
| (201) | 144 | 182.6 | no | 26 Au–Au, 3 Au–Rh, 55 Rh–Rh, 3 Au–Ge, 15 Ge–Rh | 0.44 | 2.578 | 2.437 | 2.437 |
| (4 0 −1) | 144 | 182.6 | no | 59 Rh–Rh, 15 Ge–Rh, 3 Au–Ge, 3 Au–Rh, 22 Au–Au | 0.62 | 2.629 | 2.455 | 2.455 |
| (310) | 144 | 182.6 | no | 22 Au–Au, 3 Au–Rh, 3 Au–Ge, 59 Rh–Rh, 15 Ge–Rh | 0.64 | 2.629 | 2.455 | 2.455 |
| (201) | 144 | 182.6 | no | 26 Au–Au, 3 Au–Rh, 55 Rh–Rh, 3 Au–Ge, 15 Ge–Rh | 0.54 | 2.579 | 2.456 | 2.456 |
| (4 0 −1) | 144 | 182.6 | no | 15 Ge–Rh, 3 Au–Ge, 55 Rh–Rh, 26 Au–Au, 3 Au–Rh | 0.50 | 2.580 | 2.457 | 2.457 |
| (310) | 144 | 182.6 | no | 26 Au–Au, 3 Au–Rh, 55 Rh–Rh, 3 Au–Ge, 15 Ge–Rh | 0.52 | 2.581 | 2.458 | 2.458 |
| (401) | 144 | 185.0 | no | 59 Rh–Rh, 24 Au–Au, 17 Ge–Rh, 3 Au–Rh, 3 Au–Ge | 0.53 | 2.653 | 2.462 | 2.462 |
| (6 0 −1) | 144 | 185.0 | no | 59 Rh–Rh, 17 Ge–Rh, 3 Au–Ge, 24 Au–Au, 3 Au–Rh | 0.53 | 2.657 | 2.468 | 2.468 |
| (510) | 144 | 185.0 | no | 24 Au–Au, 17 Ge–Rh, 59 Rh–Rh, 3 Au–Rh, 3 Au–Ge | 0.55 | 2.657 | 2.469 | 2.469 |
| (401) | 144 | 185.0 | no | 30 Au–Au, 3 Au–Rh, 55 Rh–Rh, 15 Ge–Rh, 3 Au–Ge | 0.37 | 2.598 | 2.517 | 2.517 |
| (6 0 −1) | 144 | 185.0 | no | 15 Ge–Rh, 3 Au–Ge, 55 Rh–Rh, 30 Au–Au, 3 Au–Rh | 0.38 | 2.600 | 2.518 | 2.518 |
| (510) | 144 | 185.0 | no | 30 Au–Au, 3 Au–Rh, 55 Rh–Rh, 15 Ge–Rh, 3 Au–Ge | 0.37 | 2.601 | 2.520 | 2.520 |

A face's best cut is its lowest, though a tie within 5% goes to one with like sides, and then to the one with fewest atoms. The whole ranking took 16 minutes on a machine with 16 CPU cores.

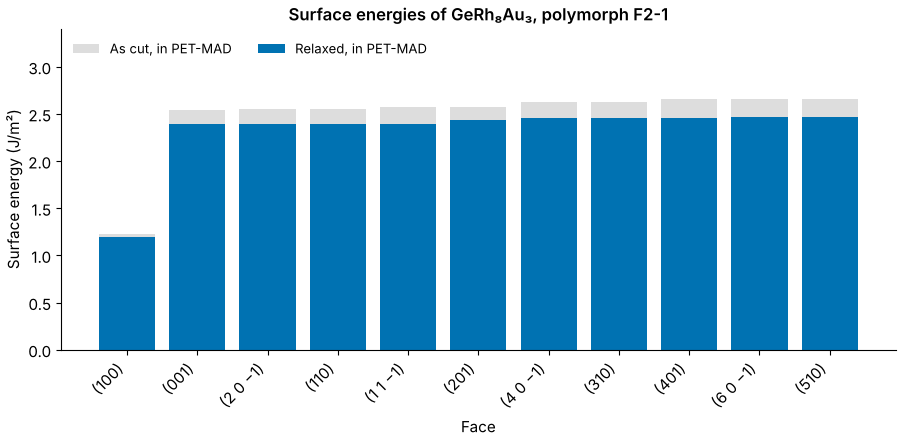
The energy of each face's best cut, before and after relaxing in PET-MAD.

### The equilibrium shape

By Wulff's construction, the shape of least surface energy for its volume has each face at a distance from the centre in proportion to its γ. A face whose plane lies outside the others' doesn't appear. Where a slab's sides differ, both get their mean energy.

| Face | γ (J/m²) | Share of the area |
| --- | --- | --- |
| (100) | 1.194 | 49% |
| (001) | 2.391 | 4% |
| (2 0 −1) | 2.391 | 4% |
| (110) | 2.393 | 8% |
| (1 1 −1) | 2.394 | 24% |
| (201) | 2.437 | none |
| (4 0 −1) | 2.455 | none |
| (310) | 2.455 | none |
| (401) | 2.462 | 3% |
| (6 0 −1) | 2.468 | 3% |
| (510) | 2.469 | 5% |

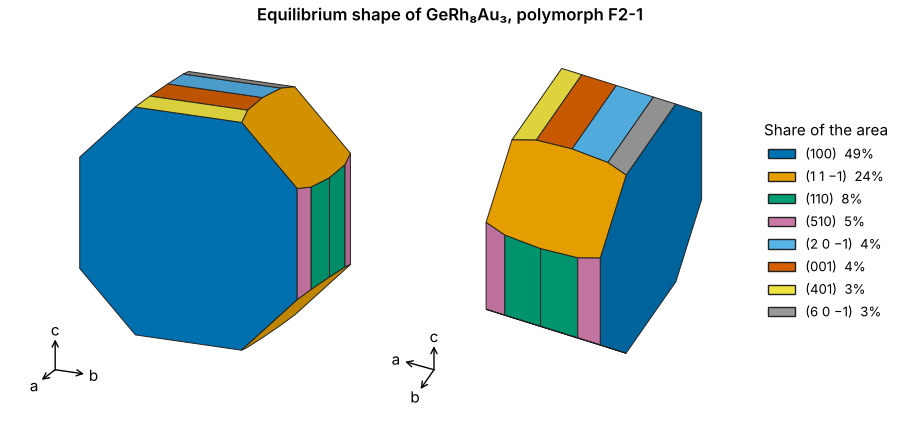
The equilibrium shape by Wulff's construction from PET-MAD's surface energies, seen from two directions. Faces that symmetry makes equal share a colour with their opposites, and the arrows are the cell's edges. It lacks (010), (1 0 −1), (25 1 −1), which gave no usable slab.

The mean over the area is Σ share × γ = 1.816 J/m², and the faces' spread about it is 33% of that. With the distances in units of γ, the shape has an area of 73.73 and a volume of 44.63, so its shape factor A/V^(2/3) is 5.86, against (36π)^(1/3) = 4.84 for a sphere. The crystal has 14.53 Å³ an atom, so a particle whose volume is that of a cube of side L has a surface energy per atom of 113.35 meV/Å² × 5.86 × 14.53 Å³/L, which is 193 meV for 5 nm, 48 meV for 20 nm and 10 meV for 100 nm.

### The slabs' thickness

Low cuts are relaxed again in PET-MAD, and then with more repeats and a deeper skin of free atoms. They aren't shaken, so they can lie above the ranking's values. It returned:

| Face | Atoms | Thickness (Å) | Energy (eV) | Crystal's energy per atom (eV) | γ (J/m²) |
| --- | --- | --- | --- | --- | --- |
| (100) | 48 | 44.93 | −300.4224 | −6.304811 | 1.1943 |
| (100) | 96 | 92.02 | −603.1006 | −6.304811 | 1.1687 |
| (100) | 144 | 139.11 | −905.7581 | −6.304811 | 1.1543 |

### Result

No slab was finished in DFT. In PET-MAD the lowest face is (100) at 1.19 J/m². Its cut breaks 8 Au–Au bonds in each surface cell. Making two such faces takes 2γ = 2.39 J/m², or 149 meV/Å². In PET-MAD the 11 faces run from 1.19 to 2.47 J/m².

By PET-MAD's energies the equilibrium crystal has the most area on (100) (49% of its area), (1 1 −1) (24%) and (110) (8%), with a mean of 1.82 J/m².

### Limits

The faces are clean, in vacuum and at 0 K, and have the crystal's own composition. A rearrangement that one shake missed, a reconstruction in a larger cell, another termination or adsorbed molecules could lower them. The shape lacks (010), (1 0 −1) and (25 1 −1), which gave no usable slab and might take a share of it. (100) has no DFT value, since its run didn't finish. PET-MAD's values have no error bar. Spin–orbit coupling is left out, though it is strong in Au.
